# Simulated properties of MnSnN6O18, polymorph S6

The nominal charges in MnSnN6O18 are Mn +4, Sn +2, N +5 and O -2. A structure search gave the polymorphs and their orderings their names. “The learned potential” is the interatomic potential of that search. Our DFT code, like VASP, is a plane-wave DFT code. r²SCAN+EpsX is a hybrid whose share of exact exchange is set by the crystal's calculated ε∞. These logs supplement a report on the compound, whose other calculations supply the inputs that aren't derived here.

S6, an ordered state, as relaxed in r²SCAN+rVV10 with no U, in fractional coordinates:
P1; a 7.347, b 9.040, c 10.295, α 93.7, β 107.3, γ 92.9
Mn 0.996 0.497 0.005
Mn 0.494 0.983 0.517
Sn 0.529 0.013 0.033
Sn 0.982 0.479 0.494
N 0.310 0.927 0.738
N 0.622 0.279 0.899
N 0.240 0.239 0.048
N 0.703 0.286 0.583
N 0.211 0.542 0.791
N 0.220 0.224 0.476
N 0.751 0.454 0.200
N 0.246 0.697 0.422
N 0.746 0.731 0.526
N 0.263 0.797 0.106
N 0.753 0.032 0.329
N 0.781 0.766 0.007
O 0.217 0.359 0.106
O 0.130 0.178 0.946
O 0.177 0.864 0.650
O 0.156 0.896 0.082
O 0.667 0.170 0.632
O 0.295 0.140 0.410
O 0.067 0.480 0.812
O 0.220 0.532 0.666
O 0.296 0.940 0.862
O 0.876 0.297 0.570
O 0.459 0.982 0.720
O 0.702 0.175 0.975
O 0.125 0.326 0.405
O 0.281 0.824 0.391
O 0.450 0.279 0.857
O 0.402 0.182 0.113
O 0.229 0.216 0.595
O 0.342 0.609 0.878
O 0.695 0.824 0.601
O 0.703 0.728 0.404
O 0.606 0.470 0.112
O 0.594 0.381 0.549
O 0.220 0.668 0.126
O 0.838 0.680 0.929
O 0.896 0.015 0.419
O 0.767 0.056 0.208
O 0.740 0.433 0.323
O 0.445 0.823 0.114
O 0.913 0.453 0.184
O 0.363 0.609 0.463
O 0.806 0.754 0.126
O 0.734 0.373 0.874
O 0.064 0.663 0.405
O 0.853 0.632 0.594
O 0.690 0.875 0.945
O 0.589 0.032 0.342
Mn has 6 O at 2.12–2.22 Å; Sn has 6 O at 2.08–2.12 Å; N has 3 O at 1.20–1.33 Å.
By those neighbours, no two Mn share an anion; no two Sn share an anion; no two N share an anion. All the bonds between cations and anions together form a three-dimensional network.

A calculation below may use another cell or other axes, or relax the structure again.

## Magnetism of MnSnN6O18, polymorph S6

These runs look for the magnetic ground state. They fix a Hubbard U, try several fillings of the open shells, and go on to compare spin orders where there are any to compare.

Starting structure, polymorph S6, as r²SCAN+rVV10 relaxed it
atoms  volume (Å³ an atom)
52     12.498

Our DFT code, linear response in r²SCAN+U, polymorph S6, in a first state, with U in = Mn 4.0 eV, cell repeated 1×1×1
Crystal: 52 atoms, lattice volume = 649.897 Å³
Mn (atom 48 and its equivalents): n₀ = 5.1451, χ₀ = -0.0373 eV⁻¹, χ = -0.0331 eV⁻¹, U = 3.433 eV
Mn (atom 49 and its equivalents): n₀ = 5.1497, χ₀ = -0.0410 eV⁻¹, χ = -0.0354 eV⁻¹, U = 3.843 eV

Our DFT code, linear response in r²SCAN+U, polymorph S6, in the lowest state of the search below, with U in = Mn 3.64 eV, cell repeated 1×1×1
Crystal: 52 atoms, lattice volume = 649.897 Å³
Mn (atom 48 and its equivalents): n₀ = 5.1487, χ₀ = -0.0391 eV⁻¹, χ = -0.0344 eV⁻¹, U = 3.525 eV
Mn (atom 49 and its equivalents): n₀ = 5.1532, χ₀ = -0.0431 eV⁻¹, χ = -0.0369 eV⁻¹, U = 3.940 eV

U by element, polymorph S6. The U used comes from the state before the last search, as the mean over that element's sites, and the last column is how far it moves when recalculated in that search's lowest state
element  U used (eV)  from             change (eV)
Mn       3.64         linear response  0.09

Occupation-matrix control in r²SCAN+U, polymorph S6, Mn with 3 electrons: 12 of 12 starts converged, and the lowest 10 end within 1 meV an ion of each other
above lowest (eV an ion)  gap (eV)  moments (μB)
0.0000                    3.31      Mn +4.27,+4.25

Our DFT code, U-ramping in r²SCAN+U, polymorph S6 (some columns)
ramp step   1: up U = 0.0000 eV  F+E_penalty+E_count = -44905.20764981 eV  (n_scf = 20, accepted)
ramp step   2: up U = 0.2500 eV  F+E_penalty+E_count = -44905.13272829 eV  (n_scf = 9, accepted)
ramp step   3: up U = 0.5000 eV  F+E_penalty+E_count = -44905.05962970 eV  (n_scf = 9, accepted)
ramp step   4: up U = 1.0000 eV  F+E_penalty+E_count = -44904.91859065 eV  (n_scf = 10, accepted)
ramp step   5: up U = 1.5000 eV  F+E_penalty+E_count = -44904.78396142 eV  (n_scf = 10, accepted)
ramp step   6: up U = 2.2500 eV  F+E_penalty+E_count = -44904.59296016 eV  (n_scf = 11, accepted)
ramp step   7: up U = 3.0000 eV  F+E_penalty+E_count = -44904.41383174 eV  (n_scf = 11, accepted)
ramp step   8: up U = 3.6400 eV  F+E_penalty+E_count = -44904.26945663 eV  (n_scf = 10, accepted)

The routes to the ground state at that U, polymorph S6. Each is named for its start, which the run is free to leave. The fillings tried have the nominal charge's count of electrons, or one within an electron of it. Where none of them beat the state that the search began with, an element's lowest filling is that state's
route                          E (eV)        gap (eV)  moments (μB)
lowest of all                  -44904.26946  3.309     Mn +4.27,+4.25
each element's lowest filling  -44904.26946  3.309     Mn +4.27,+4.25
Our code's search              -44904.26946  3.309     Mn +4.27,+4.25
U-ramping                      -44904.26946  3.309     Mn +4.27,+4.25

The state that goes on, after relaxation of the cell and atoms in r²SCAN+U+D4, polymorph S6
state      atoms  volume (Å³ an atom)  space group  E (eV)        gap (eV)  moments (μB)
filling 1  52     12.879               P1           -44906.90792  3.475     Mn +4.31,+4.31

The primitive cell to which the supercells and wavevectors below refer, and its spins, polymorph S6
a =   7.4316   0.0095   0.0130  (Å; length 7.432)
b =  -0.4412   9.0762   0.0216  (Å; length 9.087)
c =  -3.0597  -0.8191   9.9207  (Å; length 10.414)
element  fractional position   moment (μB)
Mn       0.9971 0.4963 0.0055  +4.31
Mn       0.4935 0.9822 0.5159  +4.31

Collinear spin orders in r²SCAN+U, polymorph S6: the lowest 14 of 22, each against parallel spins in its own supercell (rows of the matrix on the primitive cell)
supercell    spins  above parallel (meV a primitive cell)  gap (eV)
101/011/002  uddu   -0.090                                 3.52
110/020/001  uddu   -0.077                                 3.55
101/010/002  uddu   -0.075                                 3.53
110/020/001  uudd   -0.070                                 3.50
200/010/001  uudd   -0.060                                 3.54
101/011/002  uuud   -0.060                                 3.51
110/020/001  uuud   -0.059                                 3.50
200/010/001  uddu   -0.058                                 3.54
101/011/002  uudd   -0.057                                 3.53
100/020/001  uuud   -0.046                                 3.51
100/020/001  uudd   -0.046                                 3.53
101/010/002  uuud   -0.043                                 3.51
200/010/001  uuud   -0.043                                 3.51
101/010/002  uudd   -0.042                                 3.54

The order that is called the lowest from here on, polymorph S6
uddu in 101/011/002

Heisenberg fit, E = −Σ J s·s′ over pairs of unit spins within 10.79 Å, polymorph S6: 22 orders, rms energy 0.050 meV, rms miss of an order that is left out 0.020 meV
pair   distance (Å)  pairs a cell  J (meV)         error (meV)
Mn–Mn  6.74–6.74     1             0.004           0.004
Mn–Mn  6.79–6.79     1             -0.001          0.004
Mn–Mn  7.26–7.26     1             -0.002          0.004
Mn–Mn  7.43–7.43     2             -0.013          0.002
Mn–Mn  7.54–7.55     1             -0.005          0.004
Mn–Mn  8.43–8.45     2             -0.003          0.002
Mn–Mn  8.49–8.49     1             not determined
Mn–Mn  8.78–8.78     1             not determined
Mn–Mn  9.09–9.09     2             not determined
Mn–Mn  10.41–10.41   2             not determined

Our DFT code, HSE06, polymorph S6, the lowest order, run in supercell 101/011/002
Crystal: 104 atoms, lattice volume = 1339.382 Å³
Magnetization: 0.0000 μB (334.0000 up, 334.0000 down)
Absolute magnetization: 20.1226 μB (∫|ρ↑−ρ↓|, with the PAW one-centre terms)
E sigma→0 (E₀):  -89623.030592 eV

Our DFT code, HSE06, polymorph S6, a rival (uuud in 101/011/002), run in supercell 101/011/002
Crystal: 104 atoms, lattice volume = 1339.382 Å³
Magnetization: 10.0000 μB (339.0000 up, 329.0000 down)
Absolute magnetization: 20.1287 μB (∫|ρ↑−ρ↓|, with the PAW one-centre terms)
E sigma→0 (E₀):  -89623.030474 eV

That rival above the lowest order, polymorph S6. It is the closest among the orders that fit one supercell with the lowest, kept their moments before the hybrid and differ from it in the fitted pairs' alignments. The hybrid's difference is rounded to a hundredth of a meV
functional  meV a primitive cell
r²SCAN+U    0.030
HSE06       0.060
other orders that lie below that rival in r²SCAN+U and weren't run in HSE06: 4, the nearest within 0.013 meV of the lowest

No Monte Carlo for polymorph S6, as the fit doesn't determine the couplings: the orders' rms energy is under a tenth of a meV
range of the orders' energies, a spin, over k_B (K): 0.538

The lowest order after its own relaxation in r²SCAN+U+D4, polymorph S6. A supercell has its own k-mesh, so this energy doesn't compare with the primitive cell's
state         atoms  volume (Å³ an atom)  space group  E (eV)        gap (eV)  moments (μB)
lowest order  104    12.879               P1           -89813.81698  3.518     Mn +4.31,-4.31,-4.31,+4.31



Our DFT code, the lowest of the runs with spin–orbit coupling, polymorph S6. Fully relativistic potentials give this energy a zero of its own
Magnetization: |M| = 0.0000 μB,  M = (+0.0000, +0.0000, -0.0000) μB
E sigma→0 (E₀):  -89760.819565 eV
--- Hubbard shell moments (per corrected site; Tr N in electrons; μ in μ_B) ---
  shell 0 (Mn): Tr N=5.1405  μ_S=(+0.5568, -2.1442, +4.2533)  μ_L=(+0.0001, -0.0001, +0.0003)  μ=(+0.5569, -2.1442, +4.2536)
  shell 1 (Mn): Tr N=5.1451  μ_S=(-0.5553, +2.1383, -4.2418)  μ_L=(-0.0000, +0.0000, -0.0003)  μ=(-0.5553, +2.1384, -4.2421)
  shell 2 (Mn): Tr N=5.1405  μ_S=(-0.5568, +2.1442, -4.2533)  μ_L=(-0.0001, +0.0001, -0.0003)  μ=(-0.5569, +2.1442, -4.2536)
  shell 3 (Mn): Tr N=5.1451  μ_S=(+0.5553, -2.1383, +4.2418)  μ_L=(+0.0000, -0.0000, +0.0003)  μ=(+0.5553, -2.1384, +4.2421)

Our DFT code, high-frequency dielectric tensor by linear response in HSE06, polymorph S6, and the hybrid's share of exact exchange
  2.518   -0.017   -0.001
 -0.017    2.500   -0.047
 -0.001   -0.047    2.416
3 / trace = 3 / 7.433 = 0.404

On the structure relaxed in r2SCAN+EpsX+D4, polymorph S6 (104 atoms, P1, 12.587 Å³ an atom). The gaps are between the points of a coarse k-mesh, and so are upper limits
method and order                E (eV)        gap (eV)  net moment (μB)  moments (μB)
r2SCAN+EpsX+D4, lowest order    -89743.72509  7.693     0.0              Mn +4.34,-4.34,-4.34,+4.34
r2SCAN+EpsX+D4, parallel spins  -89743.72487  7.576     20.0             Mn +4.34,+4.34,+4.34,+4.34
HSE06+D4, lowest order          -89631.95166  4.637     0.0              Mn +4.28,-4.27,-4.28,+4.27

The lowest order's own cell after that relaxation, and its moments over 0.3 μB, polymorph S6
a =  -4.3435   0.7874  -9.8914  (Å; length 10.832)
b =   6.9225   8.9914   0.0570  (Å; length 11.348)
c =   7.8131  -8.9855  -0.0183  (Å; length 11.907)
element  fractional position   moment (μB)
Mn       0.9946 0.7430 0.2480  +4.34
Mn       0.4843 0.4818 0.4977  -4.34
Mn       0.9946 0.2430 0.7480  -4.34
Mn       0.4843 0.9818 0.9977  +4.34

### Limits

An order is the lowest only among the collinear ones that were tried, and on the one state of the open shells that they started from. Any temperature is for classical spins with fitted couplings. For an open f shell that isn't half filled, those leave out the shell's large anisotropy, and the temperature is no prediction.

## Charges and bonding of MnSnN6O18 in polymorph S6

It is one ordered structure, in space group P1.

Bader's analysis divides space at the surfaces across which the electron density has no gradient, so that each nucleus has a basin. The basins were found in the density of all electrons, rebuilt from the projector-augmented waves, with the weights of Yu and Trinkle in critic2. The smooth valence density was then added up in them, since a grid can't resolve the cusps at the nuclei.

The cell has 52 atoms, and these vectors in Å, which fix the axes x, y and z and all fractional coordinates: a₁ = (7.3467, -0.0044, -0.0052); a₂ = (-0.4531, 9.0290, 0.0086); a₃ = (-3.0473, -0.8241, 9.7990). The density is that of r²SCAN+rVV10 in VASP at 600 eV, on a 3×2×2 mesh of k-points, and is tabulated on a grid of 128×160×180 points. A Hubbard U − J of 2.2 eV on the d shell of Mn is added, as calculated in VASP for this composition, chosen within the range tried to match HSE06's moment, and the structure is kept as it was relaxed, without a U and with the relaxation's own spins. The spins are in the lowest collinear order that was found for a cell of 52 atoms, with opposed sublattices.

```
       N       E                     dE             d eps       ncg     rms          rms(c)
DAV:   1     0.618278268766E+04    0.61828E+04   -0.16186E+05 13816   0.576E+03
DAV:   2     0.161066765238E+04   -0.45721E+04   -0.40349E+04 13744   0.174E+03
DAV:   3    -0.121494302817E+03   -0.17322E+04   -0.16064E+04 13792   0.721E+02
DAV:   4    -0.499772800571E+03   -0.37828E+03   -0.35859E+03 13400   0.312E+02
DAV:   5    -0.564824583240E+03   -0.65052E+02   -0.62864E+02 13816   0.184E+02
DAV:   6    -0.575508296252E+03   -0.10684E+02   -0.10250E+02 13824   0.801E+01    0.656E+01
DAV:   7    -0.428979482309E+03    0.14653E+03   -0.93446E+01 13544   0.102E+02    0.395E+01
DAV:   8    -0.425728939699E+03    0.32505E+01   -0.22630E+01 13712   0.575E+01    0.295E+01
DAV:   9    -0.423670199185E+03    0.20587E+01   -0.25462E+01 13672   0.633E+01    0.142E+01
DAV:  10    -0.424351028075E+03   -0.68083E+00   -0.41753E+00 13600   0.252E+01    0.117E+01
DAV:  11    -0.424472155859E+03   -0.12113E+00   -0.17339E+00 13440   0.240E+01    0.373E+00
DAV:  12    -0.424534993796E+03   -0.62838E-01   -0.49844E-01 13248   0.944E+00    0.286E+00
DAV:  13    -0.424548593317E+03   -0.13600E-01   -0.10913E-01 13680   0.376E+00    0.221E+00
DAV:  14    -0.424547312681E+03    0.12806E-02   -0.48544E-02 12904   0.553E+00    0.130E+00
DAV:  15    -0.424549441885E+03   -0.21292E-02   -0.18269E-02 13512   0.186E+00    0.537E-01
DAV:  16    -0.424548990504E+03    0.45138E-03   -0.46464E-03 13352   0.110E+00    0.320E-01
DAV:  17    -0.424548482109E+03    0.50840E-03   -0.22775E-03 13208   0.619E-01    0.103E-01
DAV:  18    -0.424548471072E+03    0.11037E-04   -0.57206E-04 13552   0.301E-01    0.679E-02
DAV:  19    -0.424548571811E+03   -0.10074E-03   -0.69468E-05  7264   0.218E-01    0.349E-02
DAV:  20    -0.424548593844E+03   -0.22033E-04   -0.49249E-05  7104   0.792E-02    0.861E-03
DAV:  21    -0.424548630172E+03   -0.36328E-04   -0.13192E-05  5824   0.979E-02    0.792E-03
DAV:  22    -0.424548650254E+03   -0.20082E-04   -0.10635E-05  5776   0.493E-02    0.684E-03
DAV:  23    -0.424548661359E+03   -0.11105E-04   -0.10376E-05  5728   0.617E-02
   1 F= -.42454866E+03 E0= -.42454866E+03  d E =-.187388E-39  mag=     0.0000
```

This is critic2's table, with the atoms in order of atomic number. Volumes are in bohr³, each of 0.14818 Å³. The last column has the valence electrons in each basin, and the columns cp, ncp and mult, which label the sites, aren't used. Nor are Pop and Lap, the sums of the whole density and its Laplacian, which the cusps spoil.

```
* Integrated atomic properties
# Integrable properties 1 to 4
# Id   cp   ncp   Name  Z   mult     Volume            Pop             Lap          electrons
  1    1    1      N    7   --   4.01464854E+01  5.98919580E+00  3.20887241E-01  3.99570224E+00
  2    2    2      N    7   --   3.45624530E+01  5.99208402E+00 -1.88973010E-03  3.99858610E+00
  3    3    3      N    7   --   4.05638145E+01  6.00141930E+00 -1.24239133E-02  4.00063446E+00
  4    4    4      N    7   --   3.77647730E+01  6.04072305E+00  3.12286195E-01  4.00965363E+00
  5    5    5      N    7   --   3.86619894E+01  5.99105864E+00  2.93898368E-01  3.99636550E+00
  6    6    6      N    7   --   3.51883424E+01  6.01148748E+00 -2.76041460E-01  4.00239990E+00
  7    7    7      N    7   --   3.75594279E+01  6.01052781E+00  4.82683458E-01  4.00265672E+00
  8    8    8      N    7   --   3.69906278E+01  5.99900505E+00  4.58861511E-02  4.00943679E+00
  9    9    9      N    7   --   3.65005442E+01  5.99738715E+00 -9.09329166E-02  3.99833982E+00
  10   10   10     N    7   --   3.72881080E+01  6.00024551E+00  1.05959998E-01  4.00399661E+00
  11   11   11     N    7   --   3.80155070E+01  6.00429555E+00  8.31266711E-02  4.00311226E+00
  12   12   12     N    7   --   3.67419534E+01  5.99544010E+00 -1.18683000E-01  3.99727297E+00
  13   13   13     O    8   --   1.08623531E+02  8.56777235E+00  1.54082708E-03  6.56916007E+00
  14   14   14     O    8   --   1.24880073E+02  8.41790323E+00  3.83119236E-02  6.44320868E+00
  15   15   15     O    8   --   1.13815172E+02  8.45912908E+00  6.51258887E-03  6.46418024E+00
  16   16   16     O    8   --   1.14737099E+02  8.45908802E+00  2.24398940E-02  6.46794483E+00
  17   17   17     O    8   --   1.05182621E+02  8.58491680E+00  1.44891188E-02  6.59771654E+00
  18   18   18     O    8   --   1.07079672E+02  8.56748960E+00 -3.92970879E-02  6.57093602E+00
  19   19   19     O    8   --   9.66713490E+01  8.58667948E+00 -9.40340344E-02  6.60257674E+00
  20   20   20     O    8   --   9.66093160E+01  8.67877378E+00 -2.55593999E-01  6.65338013E+00
  21   21   21     O    8   --   9.79915988E+01  8.63764006E+00 -1.54664893E-02  6.64687220E+00
  22   22   22     O    8   --   9.10975537E+01  8.64025221E+00 -3.88261336E-01  6.66121231E+00
  23   23   23     O    8   --   8.86991549E+01  8.58749851E+00 -3.06646356E+00  6.58969874E+00
  24   24   24     O    8   --   1.00209991E+02  8.65885546E+00 -2.01252469E-02  6.65497502E+00
  25   25   25     O    8   --   9.74613609E+01  8.70077567E+00  3.68469034E-02  6.65496544E+00
  26   26   26     O    8   --   9.68089787E+01  8.59831959E+00 -1.00166333E-01  6.60020724E+00
  27   27   27     O    8   --   9.73289762E+01  8.45083991E+00  4.55422167E-02  6.47523822E+00
  28   28   28     O    8   --   9.27907908E+01  8.66426180E+00 -3.13158884E-02  6.66790599E+00
  29   29   29     O    8   --   1.00167302E+02  8.45437078E+00  2.46607019E-01  6.46462040E+00
  30   30   30     O    8   --   1.11918665E+02  8.44676140E+00  2.33687294E-02  6.45291803E+00
  31   31   31     O    8   --   1.19918534E+02  8.62691456E+00  1.80087023E-01  6.58014446E+00
  32   32   32     O    8   --   9.86961205E+01  8.45234699E+00  1.79590364E-01  6.46721264E+00
  33   33   33     O    8   --   1.00435994E+02  8.43277505E+00 -1.81358999E-01  6.43812246E+00
  34   34   34     O    8   --   1.10056699E+02  8.48299497E+00  7.71522585E-02  6.44436724E+00
  35   35   35     O    8   --   9.88758918E+01  8.59648153E+00 -9.68395581E-03  6.58451148E+00
  36   36   36     O    8   --   1.13384278E+02  8.59841494E+00 -1.90307397E-01  6.58459794E+00
  37   37   37     O    8   --   1.07682278E+02  8.41273883E+00 -1.71926481E-01  6.44026128E+00
  38   38   38     O    8   --   1.05935719E+02  8.65650876E+00 -8.76194623E-02  6.65363737E+00
  39   39   39     O    8   --   1.00490568E+02  8.65452063E+00 -3.59015916E-01  6.65546986E+00
  40   40   40     O    8   --   8.69558992E+01  8.64184978E+00 -4.12314633E-02  6.65085669E+00
  41   41   41     O    8   --   9.00400435E+01  8.60077852E+00 -3.50195548E-01  6.60845077E+00
  42   42   42     O    8   --   1.09028803E+02  8.42199178E+00 -1.09855378E-02  6.44778992E+00
  43   43   43     O    8   --   9.80669128E+01  8.44933154E+00  9.28769644E-02  6.46582199E+00
  44   44   44     O    8   --   1.01459625E+02  8.57889056E+00  7.26486158E-02  6.58543797E+00
  45   45   45     O    8   --   8.60039553E+01  8.69038282E+00  3.83961430E-03  6.64691394E+00
  46   46   46     O    8   --   9.46507127E+01  8.67002073E+00  8.48523479E-02  6.65445878E+00
  47   47   47     O    8   --   1.04427992E+02  8.68559396E+00 -3.28098330E-02  6.65470459E+00
  48   48   48     O    8   --   9.00707668E+01  8.59873711E+00  2.11115595E+00  6.61319281E+00
  49   49   49     Mn   25  --   6.90273120E+01  2.25597446E+01  2.21337325E-01  1.33546346E+01
  50   50   50     Mn   25  --   6.74282994E+01  2.36372898E+01  7.39534987E-01  1.33560755E+01
  51   51   51     Sn   50  --   7.10850073E+01  4.85377484E+01  5.23668289E-02  1.14329624E+01
  52   52   52     Sn   50  --   6.99493823E+01  4.58767425E+01  5.00000106E-02  1.14245030E+01
------------------------------------------------------------------------------------------------
  Sum                            4.38572803E+03  5.21056996E+02 -5.51956397E-12  3.34000002E+02
```

critic2 took 9.1 s, reading the grids included, with 16 threads (AMD EPYC).

The basins hold 334.000 of the cell's 334 valence electrons, and fill 649.90 of its 649.90 Å³. An atom's charge is the valence count that the calculation gives it, less the electrons N in its basin. Its radius is that of a sphere of the basin's volume.

The moments are sums of VASP's spin density in soft-edged spheres round the atoms, as large as can be without overlapping (radii Mn 0.96 Å). They miss the spin between the spheres, so they can lie below VASP's projected moments.

| Site | Atoms | Fractional position | Valence | N | Charge (e) | Volume (Å³) | Radius (Å) | Moment in a sphere (μB) |
| --- | --- | --- | --- | --- | --- | --- | --- | --- |
| Mn1 | 1 | 0.996 0.497 0.005 | 15 | 13.355 | +1.645 | 10.23 | 1.35 | +4.26 |
| Mn2 | 1 | 0.494 0.983 0.517 | 15 | 13.356 | +1.644 | 9.99 | 1.34 | -4.24 |
| Sn1 | 1 | 0.529 0.013 0.033 | 14 | 11.433 | +2.567 | 10.53 | 1.36 | 0.00 |
| Sn2 | 1 | 0.982 0.479 0.494 | 14 | 11.425 | +2.575 | 10.37 | 1.35 | 0.00 |
| N1 | 1 | 0.310 0.927 0.738 | 5 | 3.996 | +1.004 | 5.95 | 1.12 | 0.00 |
| N2 | 1 | 0.622 0.279 0.899 | 5 | 3.999 | +1.001 | 5.12 | 1.07 | 0.00 |
| N3 | 1 | 0.240 0.239 0.048 | 5 | 4.001 | +0.999 | 6.01 | 1.13 | 0.00 |
| N4 | 1 | 0.703 0.286 0.583 | 5 | 4.010 | +0.990 | 5.60 | 1.10 | -0.01 |
| N5 | 1 | 0.211 0.542 0.791 | 5 | 3.996 | +1.004 | 5.73 | 1.11 | 0.00 |
| N6 | 1 | 0.220 0.224 0.476 | 5 | 4.002 | +0.998 | 5.21 | 1.08 | 0.00 |
| N7 | 1 | 0.751 0.454 0.200 | 5 | 4.003 | +0.997 | 5.57 | 1.10 | 0.00 |
| N8 | 1 | 0.246 0.697 0.422 | 5 | 4.009 | +0.991 | 5.48 | 1.09 | -0.01 |
| N9 | 1 | 0.746 0.731 0.526 | 5 | 3.998 | +1.002 | 5.41 | 1.09 | 0.00 |
| N10 | 1 | 0.263 0.797 0.106 | 5 | 4.004 | +0.996 | 5.53 | 1.10 | +0.01 |
| N11 | 1 | 0.753 0.032 0.330 | 5 | 4.003 | +0.997 | 5.63 | 1.10 | 0.00 |
| N12 | 1 | 0.781 0.766 0.007 | 5 | 3.997 | +1.003 | 5.44 | 1.09 | 0.00 |
| O1 | 1 | 0.217 0.359 0.106 | 6 | 6.569 | -0.569 | 16.10 | 1.57 | +0.01 |
| O2 | 1 | 0.130 0.178 0.946 | 6 | 6.443 | -0.443 | 18.51 | 1.64 | 0.00 |
| O3 | 1 | 0.177 0.864 0.650 | 6 | 6.464 | -0.464 | 16.87 | 1.59 | 0.00 |
| O4 | 1 | 0.156 0.896 0.082 | 6 | 6.468 | -0.468 | 17.00 | 1.60 | +0.01 |
| O5 | 1 | 0.667 0.170 0.632 | 6 | 6.598 | -0.598 | 15.59 | 1.55 | 0.00 |
| O6 | 1 | 0.295 0.140 0.410 | 6 | 6.571 | -0.571 | 15.87 | 1.56 | -0.01 |
| O7 | 1 | 0.067 0.480 0.812 | 6 | 6.603 | -0.603 | 14.33 | 1.51 | +0.01 |
| O8 | 1 | 0.220 0.532 0.666 | 6 | 6.653 | -0.653 | 14.32 | 1.51 | 0.00 |
| O9 | 1 | 0.296 0.940 0.862 | 6 | 6.647 | -0.647 | 14.52 | 1.51 | 0.00 |
| O10 | 1 | 0.876 0.297 0.570 | 6 | 6.661 | -0.661 | 13.50 | 1.48 | 0.00 |
| O11 | 1 | 0.459 0.982 0.720 | 6 | 6.590 | -0.590 | 13.14 | 1.46 | -0.01 |
| O12 | 1 | 0.702 0.175 0.975 | 6 | 6.655 | -0.655 | 14.85 | 1.52 | 0.00 |
| O13 | 1 | 0.125 0.326 0.405 | 6 | 6.655 | -0.655 | 14.44 | 1.51 | 0.00 |
| O14 | 1 | 0.281 0.824 0.391 | 6 | 6.600 | -0.600 | 14.35 | 1.51 | -0.01 |
| O15 | 1 | 0.450 0.279 0.857 | 6 | 6.475 | -0.475 | 14.42 | 1.51 | +0.01 |
| O16 | 1 | 0.402 0.182 0.113 | 6 | 6.668 | -0.668 | 13.75 | 1.49 | 0.00 |
| O17 | 1 | 0.229 0.216 0.595 | 6 | 6.465 | -0.465 | 14.84 | 1.52 | 0.00 |
| O18 | 1 | 0.342 0.609 0.878 | 6 | 6.453 | -0.453 | 16.58 | 1.58 | 0.00 |
| O19 | 1 | 0.695 0.824 0.601 | 6 | 6.580 | -0.580 | 17.77 | 1.62 | -0.01 |
| O20 | 1 | 0.703 0.728 0.404 | 6 | 6.467 | -0.467 | 14.63 | 1.52 | 0.00 |
| O21 | 1 | 0.606 0.470 0.112 | 6 | 6.438 | -0.438 | 14.88 | 1.53 | 0.00 |
| O22 | 1 | 0.594 0.382 0.549 | 6 | 6.444 | -0.444 | 16.31 | 1.57 | -0.01 |
| O23 | 1 | 0.220 0.668 0.126 | 6 | 6.585 | -0.585 | 14.65 | 1.52 | +0.01 |
| O24 | 1 | 0.838 0.680 0.929 | 6 | 6.585 | -0.585 | 16.80 | 1.59 | +0.01 |
| O25 | 1 | 0.896 0.015 0.419 | 6 | 6.440 | -0.440 | 15.96 | 1.56 | 0.00 |
| O26 | 1 | 0.767 0.056 0.208 | 6 | 6.654 | -0.654 | 15.70 | 1.55 | 0.00 |
| O27 | 1 | 0.740 0.433 0.323 | 6 | 6.655 | -0.655 | 14.89 | 1.53 | 0.00 |
| O28 | 1 | 0.445 0.823 0.114 | 6 | 6.651 | -0.651 | 12.89 | 1.45 | 0.00 |
| O29 | 1 | 0.913 0.453 0.184 | 6 | 6.609 | -0.609 | 13.34 | 1.47 | +0.01 |
| O30 | 1 | 0.363 0.609 0.463 | 6 | 6.448 | -0.448 | 16.16 | 1.57 | -0.01 |
| O31 | 1 | 0.806 0.754 0.126 | 6 | 6.466 | -0.466 | 14.53 | 1.51 | 0.00 |
| O32 | 1 | 0.734 0.373 0.874 | 6 | 6.585 | -0.585 | 15.03 | 1.53 | +0.01 |
| O33 | 1 | 0.064 0.663 0.405 | 6 | 6.647 | -0.647 | 12.74 | 1.45 | 0.00 |
| O34 | 1 | 0.853 0.632 0.594 | 6 | 6.654 | -0.654 | 14.03 | 1.50 | 0.00 |
| O35 | 1 | 0.690 0.875 0.945 | 6 | 6.655 | -0.655 | 15.47 | 1.55 | 0.00 |
| O36 | 1 | 0.589 0.032 0.342 | 6 | 6.613 | -0.613 | 13.35 | 1.47 | -0.01 |

For an error bar the charges were found again in r²SCAN+U with lighter settings: 500 eV, a 2×1×1 mesh, a grid of 108×128×144 points and no rVV10.

```
* Integrated atomic properties
# Integrable properties 1 to 4
# Id   cp   ncp   Name  Z   mult     Volume            Pop             Lap          electrons
  1    1    1      N    7   --   4.03164553E+01  5.96103771E+00  1.92334764E-01  3.98285209E+00
  2    2    2      N    7   --   3.46190782E+01  5.98025960E+00 -2.14539616E-03  3.98921510E+00
  3    3    3      N    7   --   4.04229978E+01  5.98852828E+00 -3.94984399E-02  3.98396062E+00
  4    4    4      N    7   --   3.76839291E+01  6.01487778E+00  2.29826160E-01  3.99807577E+00
  5    5    5      N    7   --   3.87563533E+01  5.98689341E+00  2.65065236E-01  3.98748996E+00
  6    6    6      N    7   --   3.52897092E+01  5.97131926E+00 -2.08270521E-01  3.99310101E+00
  7    7    7      N    7   --   3.74158223E+01  6.04171938E+00  6.05544267E-01  3.99265724E+00
  8    8    8      N    7   --   3.68867242E+01  5.98733147E+00  1.42592721E-01  3.99668448E+00
  9    9    9      N    7   --   3.64744514E+01  5.96456209E+00 -1.77765544E-01  3.98420497E+00
  10   10   10     N    7   --   3.71887841E+01  5.99594397E+00  6.23074153E-02  3.98901549E+00
  11   11   11     N    7   --   3.79507128E+01  5.98567781E+00  5.69284659E-01  3.99248736E+00
  12   12   12     N    7   --   3.67761048E+01  6.01786217E+00 -9.54755609E-02  3.98461060E+00
  13   13   13     O    8   --   1.09301890E+02  8.57821034E+00  2.10342142E-01  6.57617708E+00
  14   14   14     O    8   --   1.25053100E+02  8.46770881E+00  8.79576737E-03  6.45284424E+00
  15   15   15     O    8   --   1.14013146E+02  8.43113399E+00  2.78319283E-02  6.47187826E+00
  16   16   16     O    8   --   1.14868161E+02  8.49696966E+00 -1.08623705E-01  6.47844771E+00
  17   17   17     O    8   --   1.04712243E+02  8.67061279E+00 -2.41360977E-01  6.60168709E+00
  18   18   18     O    8   --   1.07178011E+02  8.66795865E+00  1.32706097E-01  6.57617806E+00
  19   19   19     O    8   --   9.65451240E+01  8.59286458E+00  1.20916552E+00  6.60547399E+00
  20   20   20     O    8   --   9.61474261E+01  8.72768378E+00 -5.57389761E-01  6.65375580E+00
  21   21   21     O    8   --   9.69322731E+01  8.64819025E+00  1.95932179E-01  6.64733296E+00
  22   22   22     O    8   --   9.14136616E+01  8.69446551E+00  7.34297791E-02  6.66305283E+00
  23   23   23     O    8   --   8.84852522E+01  8.56342323E+00 -1.19904174E+00  6.59463710E+00
  24   24   24     O    8   --   1.00016330E+02  8.60585182E+00  1.29495690E-01  6.65724565E+00
  25   25   25     O    8   --   9.72277626E+01  8.62430215E+00  5.47489048E-02  6.65615759E+00
  26   26   26     O    8   --   9.67475639E+01  8.55570209E+00  4.03895764E-02  6.60342647E+00
  27   27   27     O    8   --   9.75568916E+01  8.43176139E+00  1.25498583E-01  6.48009143E+00
  28   28   28     O    8   --   9.25785157E+01  8.65469664E+00 -2.32503206E-01  6.66958914E+00
  29   29   29     O    8   --   1.00104958E+02  8.43244517E+00  5.20954905E-01  6.47004087E+00
  30   30   30     O    8   --   1.11702585E+02  8.46030199E+00  4.47630316E-02  6.45845171E+00
  31   31   31     O    8   --   1.19717949E+02  8.53736487E+00  1.16306250E-01  6.58574834E+00
  32   32   32     O    8   --   9.87848622E+01  8.54216646E+00  1.51446392E-01  6.47473591E+00
  33   33   33     O    8   --   1.00406256E+02  8.46106701E+00  1.33092654E-02  6.44589926E+00
  34   34   34     O    8   --   1.10509667E+02  8.54997677E+00  9.02781332E-02  6.45021880E+00
  35   35   35     O    8   --   9.88891154E+01  8.55782090E+00  4.28989760E-02  6.58935789E+00
  36   36   36     O    8   --   1.13133635E+02  8.58643686E+00 -4.50573843E-02  6.58821873E+00
  37   37   37     O    8   --   1.07390969E+02  8.43413828E+00 -5.55059202E-01  6.44730527E+00
  38   38   38     O    8   --   1.05367018E+02  8.72838345E+00 -3.84657329E-01  6.65363013E+00
  39   39   39     O    8   --   9.98268422E+01  8.61103891E+00  1.92068593E-02  6.65547031E+00
  40   40   40     O    8   --   8.70131881E+01  8.62430899E+00 -3.16421902E-01  6.65145075E+00
  41   41   41     O    8   --   9.00545919E+01  8.59208385E+00 -2.11568633E+00  6.60993258E+00
  42   42   42     O    8   --   1.09517407E+02  8.47070909E+00 -2.93956836E-01  6.45585998E+00
  43   43   43     O    8   --   9.80600239E+01  8.45905178E+00  5.02180437E-01  6.47339643E+00
  44   44   44     O    8   --   1.01658451E+02  8.57136271E+00 -4.74585700E-02  6.59010556E+00
  45   45   45     O    8   --   8.60907974E+01  8.66523419E+00 -6.56305809E-01  6.64906972E+00
  46   46   46     O    8   --   9.45872837E+01  8.65621398E+00  4.40138202E-01  6.65572991E+00
  47   47   47     O    8   --   1.04092176E+02  8.66811130E+00  1.66623575E-02  6.65598554E+00
  48   48   48     O    8   --   9.01643090E+01  8.59932409E+00  4.74546065E-01  6.61649867E+00
  49   49   49     Mn   25  --   6.89988484E+01  2.23548382E+01  2.69767235E-01  1.33524864E+01
  50   50   50     Mn   25  --   6.72142008E+01  2.27426079E+01 -3.40095795E-02  1.33534585E+01
  51   51   51     Sn   50  --   7.11271329E+01  4.58600880E+01  3.45098875E-01  1.14313548E+01
  52   52   52     Sn   50  --   7.00027893E+01  4.96670679E+01  3.76627798E-02  1.14225423E+01
  53    --   --    ??   --  --   4.78345263E-01  2.26401150E-04  3.36483141E-02  2.24572603E-04
  54    --   --    ??   --  --   1.63935741E+00  4.20060510E-04 -5.84479381E-02  4.00810416E-04
  55    --   --    ??   --  --   6.36790776E-01  1.04144577E-04 -2.50237282E-02  9.58803831E-05
------------------------------------------------------------------------------------------------
  Sum                            4.38572803E+03  5.21140442E+02 -7.79274215E-12  3.34000000E+02
```

critic2 took 6.1 s, reading the grids included, with 16 threads (AMD EPYC).

Then they were found with those settings in the hybrid HSE06, with no U.

```
       N       E                     dE             d eps       ncg     rms          rms(c)
DAV:   1    -0.439495818700E+03   -0.43950E+03   -0.43131E+00  2496   0.178E+01    0.146E+00
DAV:   2    -0.439601998517E+03   -0.10618E+00   -0.78036E-01  3072   0.626E+00    0.113E+00
DAV:   3    -0.439604138145E+03   -0.21396E-02   -0.91731E-02  2976   0.227E+00    0.812E-01
DAV:   4    -0.439603657229E+03    0.48092E-03   -0.22538E-02  2712   0.110E+00    0.591E-01
DAV:   5    -0.439602829176E+03    0.82805E-03   -0.29370E-03  1432   0.655E-01    0.430E-01
DAV:   6    -0.439602286396E+03    0.54278E-03   -0.13549E-03  1216   0.449E-01    0.319E-01
DAV:   7    -0.439602002076E+03    0.28432E-03   -0.76570E-04  1088   0.448E-01    0.235E-01
DAV:   8    -0.439601879887E+03    0.12219E-03   -0.70922E-04  1008   0.410E-01    0.175E-01
DAV:   9    -0.439601842164E+03    0.37723E-04   -0.62744E-04   896   0.417E-01    0.127E-01
DAV:  10    -0.439601855301E+03   -0.13137E-04   -0.62655E-04   864   0.382E-01    0.939E-02
DAV:  11    -0.439601886152E+03   -0.30851E-04   -0.53763E-04   848   0.387E-01    0.671E-02
DAV:  12    -0.439601925792E+03   -0.39640E-04   -0.49373E-04   864   0.340E-01    0.498E-02
DAV:  13    -0.439601962747E+03   -0.36955E-04   -0.41142E-04   864   0.339E-01    0.352E-02
DAV:  14    -0.439601997606E+03   -0.34859E-04   -0.36313E-04   864   0.289E-01
   1 F= -.43960200E+03 E0= -.43960200E+03  d E =-.353188E-18  mag=     0.0000
```

```
* Integrated atomic properties
# Integrable properties 1 to 4
# Id   cp   ncp   Name  Z   mult     Volume            Pop             Lap          electrons
  1    1    1      N    7   --   3.98995622E+01  5.94892593E+00  1.82025923E-01  3.97060470E+00
  2    2    2      N    7   --   3.43356683E+01  5.96826428E+00 -2.23755004E-02  3.97714647E+00
  3    3    3      N    7   --   4.00050978E+01  5.97620723E+00 -4.12010013E-02  3.97164737E+00
  4    4    4      N    7   --   3.73253844E+01  6.00150181E+00  2.31415213E-01  3.98458532E+00
  5    5    5      N    7   --   3.83884996E+01  5.97462753E+00  2.49513787E-01  3.97506147E+00
  6    6    6      N    7   --   3.49935312E+01  5.95967373E+00 -2.21774468E-01  3.98143637E+00
  7    7    7      N    7   --   3.70890927E+01  6.02963922E+00  6.66806776E-01  3.98047072E+00
  8    8    8      N    7   --   3.65448197E+01  5.97475133E+00  1.56016410E-01  3.98400163E+00
  9    9    9      N    7   --   3.61326265E+01  5.95290694E+00 -1.75785946E-01  3.97256056E+00
  10   10   10     N    7   --   3.68520587E+01  5.98409429E+00  6.22089780E-02  3.97710534E+00
  11   11   11     N    7   --   3.76154929E+01  5.97404115E+00  5.80562044E-01  3.98070384E+00
  12   12   12     N    7   --   3.64342053E+01  6.00640552E+00 -1.00551394E-01  3.97317789E+00
  13   13   13     O    8   --   1.09594364E+02  8.58328417E+00  1.70900237E-01  6.58176399E+00
  14   14   14     O    8   --   1.25410841E+02  8.46886335E+00  3.59430994E-03  6.45457802E+00
  15   15   15     O    8   --   1.14161816E+02  8.43248861E+00  1.15166462E-02  6.47315397E+00
  16   16   16     O    8   --   1.15006625E+02  8.49746755E+00 -8.34211186E-02  6.47914036E+00
  17   17   17     O    8   --   1.04784841E+02  8.67526578E+00 -2.11834315E-01  6.60656703E+00
  18   18   18     O    8   --   1.07279026E+02  8.67264814E+00  1.34238876E-01  6.58113125E+00
  19   19   19     O    8   --   9.66315338E+01  8.59856801E+00  1.12515041E+00  6.61095720E+00
  20   20   20     O    8   --   9.64262990E+01  8.74031186E+00 -3.95582016E-01  6.66615825E+00
  21   21   21     O    8   --   9.72071291E+01  8.66125261E+00  2.38721372E-01  6.66019829E+00
  22   22   22     O    8   --   9.15555264E+01  8.70527235E+00  6.37563576E-02  6.67370281E+00
  23   23   23     O    8   --   8.85718242E+01  8.56866426E+00 -1.24078510E+00  6.59962984E+00
  24   24   24     O    8   --   1.00129222E+02  8.61680281E+00  1.28402528E-01  6.66792201E+00
  25   25   25     O    8   --   9.73500012E+01  8.63486395E+00  7.06599645E-02  6.66668598E+00
  26   26   26     O    8   --   9.67858903E+01  8.56025894E+00  5.13179350E-02  6.60807933E+00
  27   27   27     O    8   --   9.75713640E+01  8.43390956E+00  1.18539886E-01  6.48216079E+00
  28   28   28     O    8   --   9.27676989E+01  8.66612678E+00 -2.37840311E-01  6.68112519E+00
  29   29   29     O    8   --   1.00193216E+02  8.43416464E+00  5.20440901E-01  6.47190980E+00
  30   30   30     O    8   --   1.11836437E+02  8.46156297E+00  4.79123659E-02  6.45960490E+00
  31   31   31     O    8   --   1.20001257E+02  8.54224223E+00  1.15478177E-01  6.59114427E+00
  32   32   32     O    8   --   9.88880863E+01  8.54343436E+00  1.48072859E-01  6.47628252E+00
  33   33   33     O    8   --   1.00473232E+02  8.46180408E+00  9.80949703E-03  6.44682917E+00
  34   34   34     O    8   --   1.10643320E+02  8.54970205E+00  1.69439408E-01  6.45018445E+00
  35   35   35     O    8   --   9.89567455E+01  8.56255793E+00  3.27149926E-02  6.59432057E+00
  36   36   36     O    8   --   1.13395037E+02  8.59184875E+00 -6.12995959E-02  6.59403707E+00
  37   37   37     O    8   --   1.07423836E+02  8.43510072E+00 -5.45005896E-01  6.44827091E+00
  38   38   38     O    8   --   1.05680262E+02  8.73972627E+00 -4.28961404E-01  6.66466290E+00
  39   39   39     O    8   --   1.00091292E+02  8.62259216E+00 -9.27861340E-02  6.66688965E+00
  40   40   40     O    8   --   8.71816926E+01  8.63577566E+00 -3.20515229E-01  6.66282900E+00
  41   41   41     O    8   --   9.01298177E+01  8.59773758E+00 -1.93550428E+00  6.61551519E+00
  42   42   42     O    8   --   1.09709472E+02  8.47135379E+00 -2.91441613E-01  6.45665312E+00
  43   43   43     O    8   --   9.81550432E+01  8.46007631E+00  5.07483556E-01  6.47466979E+00
  44   44   44     O    8   --   1.01656116E+02  8.57596574E+00 -4.64494947E-02  6.59472114E+00
  45   45   45     O    8   --   8.62455035E+01  8.67614110E+00 -6.64788660E-01  6.65982814E+00
  46   46   46     O    8   --   9.47578673E+01  8.66757021E+00  3.79194472E-01  6.66714596E+00
  47   47   47     O    8   --   1.04256124E+02  8.67868873E+00 -1.29670811E-02  6.66660755E+00
  48   48   48     O    8   --   9.02686676E+01  8.60522213E+00  5.88767747E-01  6.62219037E+00
  49   49   49     Mn   25  --   6.90509289E+01  2.23549190E+01  2.03456720E-01  1.33517784E+01
  50   50   50     Mn   25  --   6.72989555E+01  2.27447987E+01 -2.67814414E-02  1.33551539E+01
  51   51   51     Sn   50  --   7.03921176E+01  4.58251570E+01  2.90452659E-01  1.13964624E+01
  52   52   52     Sn   50  --   6.93382459E+01  4.96347429E+01 -4.71515647E-02  1.13901147E+01
  53    --   --    ??   --  --   4.87711556E-01  2.19620585E-04  3.01650679E-02  2.20194637E-04
  54    --   --    ??   --  --   1.68695101E+00  4.12579631E-04 -5.85436073E-02  4.11197299E-04
  55    --   --    ??   --  --   6.80048230E-01  1.07186782E-04 -2.53889101E-02  1.06557696E-04
------------------------------------------------------------------------------------------------
  Sum                            4.38572803E+03  5.21140712E+02 -5.38072364E-12  3.34000000E+02
```

The error bar is the root of the sum of the squares of the two changes in each element's mean. It covers the settings and the choice between these two functionals, and not the choice of how to divide space.

| Element | First run (e) | Lighter settings (e) | HSE06 (e) | ± |
| --- | --- | --- | --- | --- |
| Mn | +1.645 | +1.647 | +1.646 | 0.002 |
| Sn | +2.571 | +2.573 | +2.607 | 0.034 |
| N | +0.998 | +1.010 | +1.023 | 0.017 |
| O | -0.567 | -0.571 | -0.577 | 0.007 |

Hirshfeld's rule divides space otherwise. It shares the density at each point among the atoms in proportion to their free, neutral densities, and usually gives smaller charges. Here it was applied to the smooth valence density of the first run.

```
* Integrated atomic properties
# Integrable properties 1 to 4
# Id   cp   ncp   Name  Z   mult     Volume            Pop             Lap          electrons
  1    1    1      N    7   --   6.92253664E+01  6.70312012E+00  2.11804683E+00  4.71567419E+00
  2    2    2      N    7   --   6.02512305E+01  6.71379218E+00  2.16355159E+00  4.72629299E+00
  3    3    3      N    7   --   6.83761362E+01  6.71026669E+00  2.11279358E+00  4.71551589E+00
  4    4    4      N    7   --   6.33930309E+01  6.74525625E+00  2.10283242E+00  4.72019542E+00
  5    5    5      N    7   --   6.64426788E+01  6.70474418E+00  2.13335495E+00  4.71603996E+00
  6    6    6      N    7   --   6.18625593E+01  6.72610741E+00  2.13831656E+00  4.72306215E+00
  7    7    7      N    7   --   6.22444806E+01  6.72130265E+00  2.12028934E+00  4.71942514E+00
  8    8    8      N    7   --   6.19108656E+01  6.70336986E+00  2.11862453E+00  4.71977860E+00
  9    9    9      N    7   --   6.37594348E+01  6.71160627E+00  2.14351103E+00  4.71858506E+00
  10   10   10     N    7   --   6.21550095E+01  6.71266581E+00  2.13738731E+00  4.72233485E+00
  11   11   11     N    7   --   6.33782414E+01  6.71601898E+00  2.12149187E+00  4.72082718E+00
  12   12   12     N    7   --   6.51139978E+01  6.71073710E+00  2.14246481E+00  4.71863171E+00
  13   13   13     O    8   --   8.52457501E+01  8.13440993E+00 -1.34203359E+00  6.13477377E+00
  14   14   14     O    8   --   1.07176694E+02  8.10694130E+00 -9.67949640E-01  6.12962997E+00
  15   15   15     O    8   --   9.40692354E+01  8.14187680E+00 -9.96066140E-01  6.14438950E+00
  16   16   16     O    8   --   9.72308969E+01  8.13656499E+00 -1.01328258E+00  6.14287058E+00
  17   17   17     O    8   --   8.00857622E+01  8.14250842E+00 -1.38878814E+00  6.15442855E+00
  18   18   18     O    8   --   8.46186219E+01  8.14102976E+00 -1.32699187E+00  6.14331212E+00
  19   19   19     O    8   --   7.39460699E+01  8.13154300E+00 -1.45496306E+00  6.14636441E+00
  20   20   20     O    8   --   7.64960715E+01  8.19781622E+00 -1.46582606E+00  6.16894864E+00
  21   21   21     O    8   --   7.75157192E+01  8.15583208E+00 -1.45556982E+00  6.16155197E+00
  22   22   22     O    8   --   7.22481582E+01  8.14977834E+00 -1.47654804E+00  6.16714033E+00
  23   23   23     O    8   --   7.01704865E+01  8.13705472E+00 -1.43185065E+00  6.13811475E+00
  24   24   24     O    8   --   7.69944159E+01  8.17175021E+00 -1.48674156E+00  6.16460314E+00
  25   25   25     O    8   --   7.66268902E+01  8.21564252E+00 -1.45872919E+00  6.16638887E+00
  26   26   26     O    8   --   7.57642195E+01  8.15143849E+00 -1.39769776E+00  6.15244116E+00
  27   27   27     O    8   --   8.27433385E+01  8.12881897E+00 -1.01331978E+00  6.15065461E+00
  28   28   28     O    8   --   7.36201405E+01  8.17056464E+00 -1.47669353E+00  6.17063922E+00
  29   29   29     O    8   --   8.56109856E+01  8.13113676E+00 -1.01789682E+00  6.13881539E+00
  30   30   30     O    8   --   9.34404352E+01  8.13782705E+00 -9.52559420E-01  6.14136707E+00
  31   31   31     O    8   --   9.22632897E+01  8.19067890E+00 -1.35423227E+00  6.14292520E+00
  32   32   32     O    8   --   8.46783544E+01  8.12898833E+00 -1.02409361E+00  6.14130327E+00
  33   33   33     O    8   --   8.75149722E+01  8.12976300E+00 -9.33946681E-01  6.13244409E+00
  34   34   34     O    8   --   9.39008684E+01  8.17256932E+00 -9.69829489E-01  6.13133199E+00
  35   35   35     O    8   --   7.73395258E+01  8.16534101E+00 -1.37136866E+00  6.15209108E+00
  36   36   36     O    8   --   8.87779357E+01  8.16154407E+00 -1.35610284E+00  6.14684270E+00
  37   37   37     O    8   --   9.24881881E+01  8.11012385E+00 -9.32288316E-01  6.13498788E+00
  38   38   38     O    8   --   8.20991302E+01  8.17584412E+00 -1.46564609E+00  6.16958585E+00
  39   39   39     O    8   --   7.87993781E+01  8.17276967E+00 -1.46466650E+00  6.17028362E+00
  40   40   40     O    8   --   7.00790288E+01  8.16243054E+00 -1.44955142E+00  6.16808153E+00
  41   41   41     O    8   --   6.99401296E+01  8.14156343E+00 -1.46089827E+00  6.14824406E+00
  42   42   42     O    8   --   9.23032914E+01  8.10642087E+00 -1.00207416E+00  6.12962921E+00
  43   43   43     O    8   --   8.42905369E+01  8.12720480E+00 -1.01622272E+00  6.14114449E+00
  44   44   44     O    8   --   7.90972070E+01  8.14396543E+00 -1.37336630E+00  6.14926535E+00
  45   45   45     O    8   --   6.92021665E+01  8.20789803E+00 -1.46356740E+00  6.16096823E+00
  46   46   46     O    8   --   7.53542440E+01  8.18576048E+00 -1.46261559E+00  6.16677123E+00
  47   47   47     O    8   --   8.06974430E+01  8.19910637E+00 -1.47081438E+00  6.16474983E+00
  48   48   48     O    8   --   6.96612911E+01  8.13886144E+00 -1.46750454E+00  6.15230881E+00
  49   49   49     Mn   25  --   1.65414498E+02  2.38366761E+01  4.36447017E+00  1.46248896E+01
  50   50   50     Mn   25  --   1.62799069E+02  2.49313907E+01  4.39096164E+00  1.46430211E+01
  51   51   51     Sn   50  --   1.71617334E+02  5.04278947E+01  5.90596210E+00  1.33363744E+01
  52   52   52     Sn   50  --   1.65693221E+02  4.77786786E+01  5.94823813E+00  1.33399608E+01
------------------------------------------------------------------------------------------------
  Sum                            4.38572803E+03  5.21056996E+02 -3.33041150E-10  3.34000002E+02
```

critic2 took 12.1 s, reading the grids included, with 16 threads (AMD EPYC).

| Element | Valence | Mean N | Hirshfeld charge (e) | Bader charge (e) |
| --- | --- | --- | --- | --- |
| Mn | 15 | 14.634 | +0.366 | +1.645 |
| Sn | 14 | 13.338 | +0.662 | +2.571 |
| N | 5 | 4.720 | +0.280 | +0.998 |
| O | 6 | 6.151 | -0.151 | -0.567 |

The nominal charges are oxidation states that were assumed with the composition, and not calculated, so they need not be this structure's. Against them the mean Bader charges are Mn +1.64 for +4 (41%), Sn +2.57 for +2 (129%), N +1.00 for +5 (20%) and O -0.57 for -2 (28%).

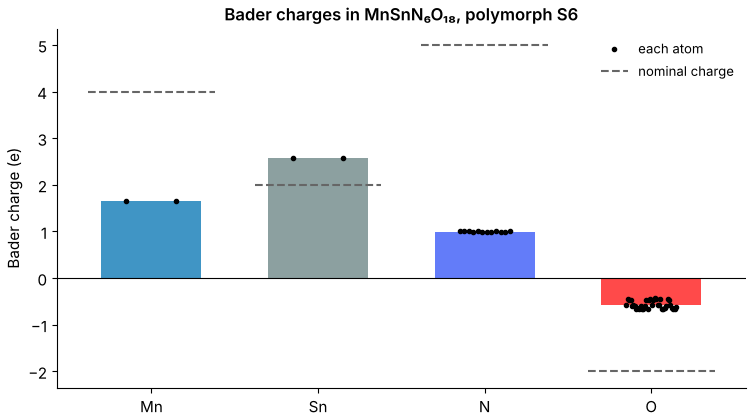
The Bader charge of each atom (dots) and each element's mean (bars), with the assumed nominal charges (dashed).

Neighbours are pairs with no third atom in the sphere that they span, and within 1.2 times either atom's nearest distance, with each distance scaled by the two covalent radii. A contact with under a fifth of the density of the densest one between the same elements is left out, as is one whose line dips twice. Along each pair's straight line the density of all electrons was interpolated, and its least value found. That lies close to the bond critical point of an unbent bond. It is low where closed shells touch, and higher where electrons are shared. Its place divides the distance into two radii.

| Pair | Distance (Å) | In the cell | Least density (e/Å³) | First radius (Å) | Second radius (Å) |
| --- | --- | --- | --- | --- | --- |
| N7–O21 | 1.199 | 1 | 3.727 | 0.56 | 0.64 |
| N11–O25 | 1.200 | 1 | 3.720 | 0.56 | 0.64 |
| N3–O2 | 1.202 | 1 | 3.705 | 0.56 | 0.64 |
| N5–O18 | 1.203 | 1 | 3.700 | 0.57 | 0.64 |
| N4–O22 | 1.204 | 1 | 3.683 | 0.57 | 0.64 |
| N1–O3 | 1.205 | 1 | 3.674 | 0.57 | 0.64 |
| N6–O17 | 1.205 | 1 | 3.676 | 0.57 | 0.64 |
| N8–O30 | 1.205 | 1 | 3.677 | 0.57 | 0.64 |
| N12–O31 | 1.206 | 1 | 3.668 | 0.57 | 0.64 |
| N9–O20 | 1.207 | 1 | 3.660 | 0.57 | 0.64 |
| N2–O15 | 1.209 | 1 | 3.645 | 0.57 | 0.64 |
| N10–O4 | 1.209 | 1 | 3.637 | 0.57 | 0.64 |
| N2–O32 | 1.239 | 1 | 3.374 | 0.58 | 0.66 |
| N10–O23 | 1.240 | 1 | 3.364 | 0.58 | 0.66 |
| N6–O6 | 1.242 | 1 | 3.364 | 0.58 | 0.66 |
| N3–O1 | 1.244 | 1 | 3.347 | 0.58 | 0.66 |
| N1–O11 | 1.245 | 1 | 3.336 | 0.59 | 0.66 |
| N4–O5 | 1.246 | 1 | 3.320 | 0.59 | 0.66 |
| N9–O19 | 1.246 | 1 | 3.333 | 0.59 | 0.66 |
| N8–O14 | 1.248 | 1 | 3.307 | 0.59 | 0.66 |
| N12–O24 | 1.248 | 1 | 3.314 | 0.59 | 0.66 |
| N7–O29 | 1.251 | 1 | 3.280 | 0.59 | 0.66 |
| N5–O7 | 1.252 | 1 | 3.278 | 0.59 | 0.66 |
| N11–O36 | 1.252 | 1 | 3.275 | 0.59 | 0.66 |
| N12–O35 | 1.308 | 1 | 2.857 | 0.61 | 0.69 |
| N1–O9 | 1.309 | 1 | 2.846 | 0.62 | 0.69 |
| N9–O34 | 1.312 | 1 | 2.826 | 0.62 | 0.70 |
| N5–O8 | 1.313 | 1 | 2.818 | 0.62 | 0.70 |
| N8–O33 | 1.314 | 1 | 2.815 | 0.62 | 0.70 |
| N11–O26 | 1.314 | 1 | 2.817 | 0.62 | 0.70 |
| N2–O12 | 1.315 | 1 | 2.809 | 0.62 | 0.70 |
| N4–O10 | 1.316 | 1 | 2.795 | 0.62 | 0.70 |
| N7–O27 | 1.317 | 1 | 2.793 | 0.62 | 0.70 |
| N6–O13 | 1.318 | 1 | 2.789 | 0.62 | 0.70 |
| N10–O28 | 1.321 | 1 | 2.766 | 0.62 | 0.70 |
| N3–O16 | 1.326 | 1 | 2.724 | 0.62 | 0.70 |
| Sn1–O16 | 2.076 | 1 | 0.648 | 1.06 | 1.02 |
| Sn2–O10 | 2.077 | 1 | 0.653 | 1.06 | 1.02 |
| Sn2–O13 | 2.094 | 1 | 0.635 | 1.07 | 1.03 |
| Sn2–O33 | 2.095 | 1 | 0.632 | 1.07 | 1.03 |
| Sn2–O27 | 2.096 | 1 | 0.628 | 1.07 | 1.03 |
| Sn1–O9 | 2.097 | 1 | 0.624 | 1.07 | 1.03 |
| Sn2–O8 | 2.098 | 1 | 0.620 | 1.07 | 1.03 |
| Sn1–O35 | 2.100 | 1 | 0.618 | 1.07 | 1.03 |
| Sn1–O28 | 2.100 | 1 | 0.627 | 1.07 | 1.03 |
| Sn2–O34 | 2.101 | 1 | 0.622 | 1.07 | 1.03 |
| Sn1–O26 | 2.104 | 1 | 0.615 | 1.07 | 1.03 |
| Sn1–O12 | 2.115 | 1 | 0.604 | 1.08 | 1.04 |
| Mn2–O5 | 2.123 | 1 | 0.404 | 1.06 | 1.06 |
| Mn2–O14 | 2.126 | 1 | 0.404 | 1.04 | 1.08 |
| Mn1–O24 | 2.131 | 1 | 0.415 | 1.04 | 1.09 |
| Mn2–O19 | 2.151 | 1 | 0.395 | 1.05 | 1.10 |
| Mn1–O1 | 2.154 | 1 | 0.391 | 1.06 | 1.10 |
| Mn1–O29 | 2.163 | 1 | 0.373 | 1.06 | 1.10 |
| Mn2–O36 | 2.174 | 1 | 0.364 | 1.07 | 1.11 |
| Mn2–O6 | 2.188 | 1 | 0.363 | 1.07 | 1.12 |
| Mn2–O11 | 2.188 | 1 | 0.358 | 1.07 | 1.12 |
| Mn1–O7 | 2.195 | 1 | 0.349 | 1.08 | 1.12 |
| Mn1–O32 | 2.203 | 1 | 0.329 | 1.08 | 1.12 |
| Mn1–O23 | 2.221 | 1 | 0.313 | 1.09 | 1.13 |

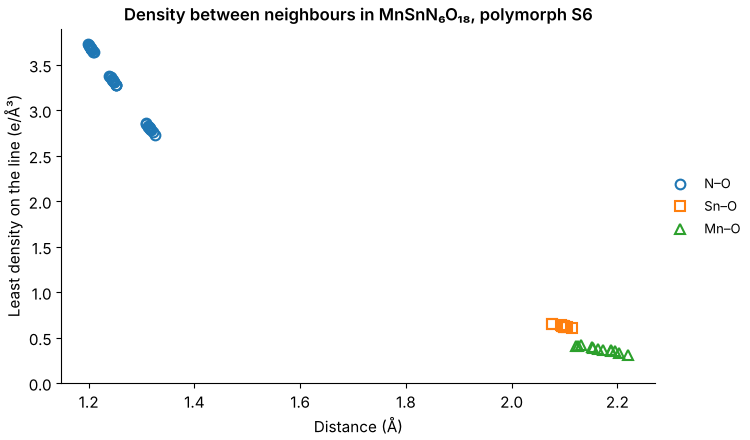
The least electron density on the straight line between each pair of neighbours, against their distance.

This is the density in e/Å³ along the densest contact of each pair of elements, against the share of the way from the first atom to the second.

| Share | N–O, 1.20 Å | Sn–O, 2.08 Å | Mn–O, 2.13 Å |
| --- | --- | --- | --- |
| 0.15 | 16.7 | 31.9 | 20.6 |
| 0.20 | 6.85 | 20.8 | 12.4 |
| 0.25 | 4.74 | 11.1 | 6.11 |
| 0.30 | 4.21 | 5.16 | 2.84 |
| 0.35 | 3.96 | 2.4 | 1.34 |
| 0.40 | 3.81 | 1.24 | 0.706 |
| 0.45 | 3.73 | 0.785 | 0.463 |
| 0.50 | 3.75 | 0.656 | 0.418 |
| 0.55 | 3.87 | 0.703 | 0.498 |
| 0.60 | 4.11 | 0.892 | 0.699 |
| 0.65 | 4.46 | 1.27 | 1.08 |
| 0.70 | 4.91 | 1.9 | 1.73 |
| 0.75 | 5.53 | 2.9 | 2.79 |
| 0.80 | 7.16 | 4.39 | 4.43 |
| 0.85 | 15.4 | 6.29 | 6.58 |

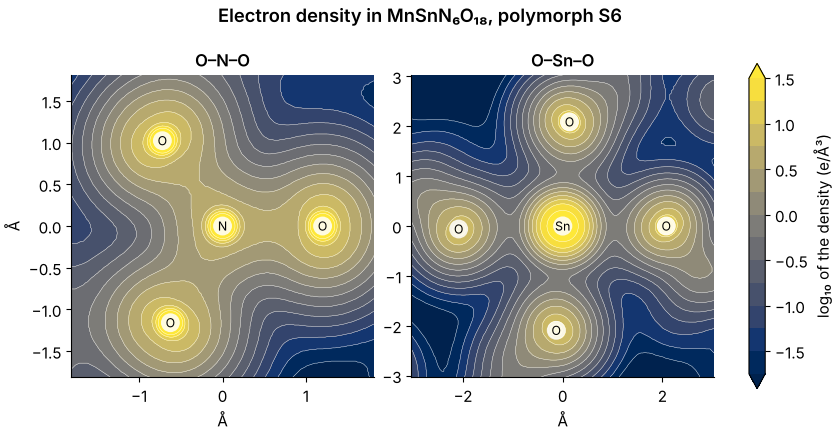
The density of all electrons in planes through O–N–O and O–Sn–O, with contours a quarter of a decade apart. Atoms within 0.35 Å of a plane are labelled.

The electron localisation function, ELF, is near 1 where electrons pair, 0.5 in a uniform gas, and near 0 between closed shells. It was found from the smooth valence orbitals, as the mean of the two spins', on a grid of 48×54×64 points, so it is only qualitative near a nucleus, and means nothing inside the cores. These are its values along the same lines.

| Share | N–O | Sn–O | Mn–O |
| --- | --- | --- | --- |
| 0.25 | 0.58 | 0.05 | 0.71 |
| 0.30 | 0.72 | 0.12 | 0.59 |
| 0.35 | 0.81 | 0.20 | 0.36 |
| 0.40 | 0.84 | 0.24 | 0.16 |
| 0.45 | 0.85 | 0.24 | 0.09 |
| 0.50 | 0.84 | 0.28 | 0.18 |
| 0.55 | 0.81 | 0.43 | 0.42 |
| 0.60 | 0.74 | 0.67 | 0.68 |
| 0.65 | 0.65 | 0.82 | 0.84 |
| 0.70 | 0.54 | 0.86 | 0.90 |
| 0.75 | 0.41 | 0.85 | 0.89 |

| Pair | Mean ELF where the density is least |
| --- | --- |
| N–O | 0.85 |
| Sn–O | 0.29 |
| Mn–O | 0.13 |

Its maxima above 0.6 that lie over 0.45 Å from every nucleus mark bonding pairs, lone pairs, or the closed outer shell of an anion or a cation. One this close to a heavy atom can lie inside its core. In a void with almost no density the function is unreliable. Those over 0.5 Å beyond the nearest atom's covalent radius aren't listed. This is the highest beside each site.

| Nearest site | ELF | Fractional position | Distance (Å) | Next nearest | Its distance (Å) |
| --- | --- | --- | --- | --- | --- |
| O21 | 0.93 | 0.542 0.463 0.141 | 0.63 | N7 | 1.48 |
| O22 | 0.93 | 0.521 0.370 0.562 | 0.60 | N4 | 1.54 |
| O25 | 0.93 | 0.958 0.019 0.391 | 0.62 | N11 | 1.47 |
| O1 | 0.93 | 0.292 0.370 0.156 | 0.63 | N3 | 1.53 |
| O30 | 0.93 | 0.312 0.556 0.469 | 0.61 | N8 | 1.45 |
| O24 | 0.93 | 0.812 0.704 0.875 | 0.59 | N12 | 1.52 |
| O15 | 0.93 | 0.438 0.333 0.828 | 0.59 | N2 | 1.46 |
| O18 | 0.93 | 0.396 0.630 0.844 | 0.63 | N5 | 1.47 |
| O4 | 0.93 | 0.083 0.870 0.078 | 0.56 | N10 | 1.47 |
| O19 | 0.93 | 0.729 0.815 0.656 | 0.56 | N9 | 1.53 |
| O3 | 0.93 | 0.104 0.852 0.672 | 0.65 | N1 | 1.56 |
| O14 | 0.93 | 0.208 0.852 0.375 | 0.58 | N8 | 1.52 |
| O31 | 0.93 | 0.854 0.704 0.141 | 0.58 | N12 | 1.48 |
| O2 | 0.92 | 0.167 0.130 0.922 | 0.60 | N3 | 1.53 |
| O23 | 0.92 | 0.292 0.630 0.141 | 0.64 | N10 | 1.59 |
| O6 | 0.92 | 0.292 0.167 0.359 | 0.59 | N6 | 1.52 |
| O17 | 0.92 | 0.188 0.259 0.609 | 0.55 | N6 | 1.47 |
| O20 | 0.92 | 0.646 0.778 0.391 | 0.62 | N9 | 1.47 |
| O32 | 0.92 | 0.688 0.407 0.828 | 0.61 | N2 | 1.54 |
| O7 | 0.92 | 0.021 0.444 0.766 | 0.57 | N5 | 1.56 |
| O27 | 0.92 | 0.667 0.444 0.328 | 0.57 | N7 | 1.62 |
| O29 | 0.92 | 0.979 0.444 0.234 | 0.60 | N7 | 1.62 |
| O11 | 0.92 | 0.521 0.000 0.781 | 0.66 | N1 | 1.58 |
| O36 | 0.92 | 0.542 0.037 0.281 | 0.62 | N11 | 1.49 |
| O26 | 0.92 | 0.854 0.056 0.203 | 0.66 | N11 | 1.70 |
| O10 | 0.92 | 0.917 0.241 0.594 | 0.63 | N4 | 1.61 |
| O5 | 0.92 | 0.729 0.130 0.641 | 0.59 | N4 | 1.57 |
| O34 | 0.92 | 0.875 0.648 0.656 | 0.62 | N9 | 1.64 |
| O13 | 0.92 | 0.125 0.315 0.344 | 0.63 | N6 | 1.63 |
| O35 | 0.92 | 0.688 0.870 0.891 | 0.56 | N12 | 1.59 |
| O33 | 0.92 | 0.021 0.722 0.391 | 0.64 | N8 | 1.62 |
| O8 | 0.92 | 0.292 0.574 0.672 | 0.62 | N5 | 1.55 |
| O9 | 0.92 | 0.208 0.926 0.859 | 0.64 | N1 | 1.63 |
| O16 | 0.92 | 0.458 0.222 0.156 | 0.60 | N3 | 1.68 |
| O28 | 0.92 | 0.479 0.759 0.109 | 0.65 | N10 | 1.63 |
| O12 | 0.92 | 0.792 0.185 0.000 | 0.63 | N2 | 1.68 |
| N5 | 0.86 | 0.208 0.537 0.734 | 0.58 | O8 | 0.74 |
| N9 | 0.86 | 0.729 0.778 0.562 | 0.59 | O19 | 0.67 |
| N4 | 0.86 | 0.688 0.241 0.609 | 0.54 | O5 | 0.72 |
| N12 | 0.85 | 0.792 0.722 0.969 | 0.56 | O24 | 0.71 |
| N2 | 0.85 | 0.542 0.278 0.875 | 0.57 | O15 | 0.65 |
| N8 | 0.85 | 0.167 0.685 0.422 | 0.58 | O33 | 0.74 |
| N7 | 0.85 | 0.750 0.444 0.250 | 0.53 | O27 | 0.79 |
| N6 | 0.85 | 0.229 0.222 0.531 | 0.55 | O17 | 0.66 |
| N1 | 0.85 | 0.312 0.926 0.797 | 0.60 | O9 | 0.72 |
| N10 | 0.85 | 0.250 0.741 0.125 | 0.58 | O23 | 0.68 |
| N3 | 0.85 | 0.229 0.296 0.078 | 0.61 | O1 | 0.64 |
| N11 | 0.85 | 0.688 0.037 0.344 | 0.54 | O36 | 0.72 |
| Mn1 | 0.72 | 0.021 0.500 0.969 | 0.46 | O7 | 1.74 |
| Mn2 | 0.72 | 0.521 0.000 0.484 | 0.46 | O36 | 1.72 |

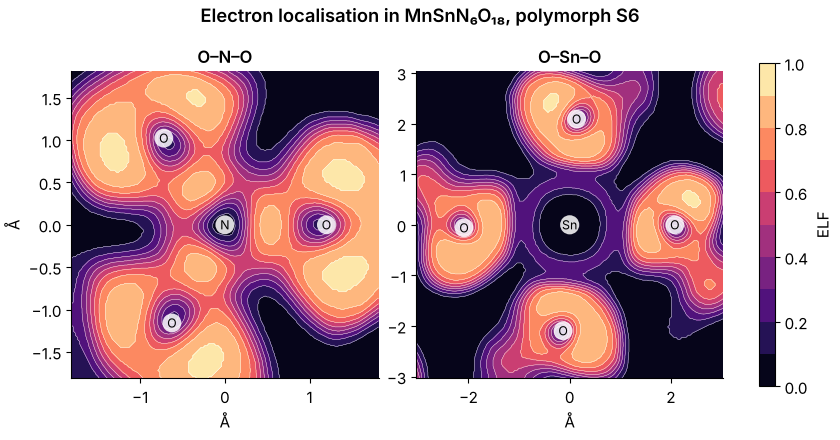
The electron localisation function of the valence electrons in planes through O–N–O and O–Sn–O. Atoms within 0.35 Å of a plane are labelled, and values inside their cores mean nothing. Any specks or ragged edges where the density is low are numerical noise.

VASP averages an electron's electrostatic energy in the smooth density over a small sphere round each nucleus. Between atoms of one element, a lower energy tends to bind the core electrons more tightly. It isn't a core level, which also feels exchange and correlation, and the true shape of the atom's own shells inside its sphere. So calculated core levels can split by more or less. These are VASP's values in eV, with the atoms in order of atomic number.

```
 average (electrostatic) potential at core
       1-131.5261       2-131.4243       3-131.3610       4-131.4168       5-131.4929
       6-131.3164       7-131.4371       8-131.4591       9-131.3097      10-131.3486
      11-131.4404      12-131.3006      13-123.6370      14-123.5820      15-123.6813
      16-123.6000      17-123.6046      18-123.5918      19-123.7980      20-123.9827
      21-124.1038      22-123.9938      23-123.8438      24-123.9883      25-123.8977
      26-123.6933      27-123.6355      28-123.9604      29-123.5486      30-123.6741
      31-123.5888      32-123.5333      33-123.6624      34-123.6804      35-123.5778
      36-123.5666      37-123.6669      38-123.9315      39-123.9364      40-123.8803
      41-123.7618      42-123.7032      43-123.5166      44-123.6648      45-124.0270
      46-123.8880      47-123.8266      48-123.7521      49 -96.4599      50 -96.4043
      51 -85.4620      52 -85.4257
```

| Site | Energy at the core (eV) | Below the element's mean (eV) | Madelung potential of the Bader charges (V) | Of the nominal charges (V) |
| --- | --- | --- | --- | --- |
| Mn1 | -96.460 | +0.03 | -14.07 | -32.42 |
| Mn2 | -96.404 | -0.03 | -13.99 | -31.55 |
| Sn1 | -85.462 | +0.02 | -20.11 | -26.30 |
| Sn2 | -85.426 | -0.02 | -20.21 | -26.43 |
| N1 | -131.526 | +0.12 | -14.76 | -64.49 |
| N2 | -131.424 | +0.02 | -15.05 | -64.38 |
| N3 | -131.361 | -0.04 | -14.96 | -66.30 |
| N4 | -131.417 | +0.01 | -14.85 | -64.52 |
| N5 | -131.493 | +0.09 | -15.02 | -64.80 |
| N6 | -131.316 | -0.09 | -15.04 | -66.03 |
| N7 | -131.437 | +0.03 | -14.77 | -65.48 |
| N8 | -131.459 | +0.06 | -14.74 | -64.59 |
| N9 | -131.310 | -0.09 | -15.12 | -65.70 |
| N10 | -131.349 | -0.05 | -15.06 | -64.89 |
| N11 | -131.440 | +0.04 | -14.81 | -65.11 |
| N12 | -131.301 | -0.10 | -15.26 | -65.67 |
| O1 | -123.637 | -0.11 | +8.64 | +37.56 |
| O2 | -123.582 | -0.17 | +6.81 | +34.28 |
| O3 | -123.681 | -0.07 | +7.12 | +37.99 |
| O4 | -123.600 | -0.15 | +7.14 | +35.67 |
| O5 | -123.605 | -0.14 | +9.26 | +40.49 |
| O6 | -123.592 | -0.16 | +8.67 | +38.53 |
| O7 | -123.798 | +0.05 | +9.81 | +38.68 |
| O8 | -123.983 | +0.23 | +11.14 | +31.92 |
| O9 | -124.104 | +0.35 | +11.29 | +32.45 |
| O10 | -123.994 | +0.24 | +11.31 | +32.23 |
| O11 | -123.844 | +0.09 | +9.87 | +39.05 |
| O12 | -123.988 | +0.24 | +11.09 | +31.80 |
| O13 | -123.898 | +0.15 | +10.88 | +30.40 |
| O14 | -123.693 | -0.06 | +9.44 | +41.10 |
| O15 | -123.635 | -0.11 | +7.37 | +36.73 |
| O16 | -123.960 | +0.21 | +11.32 | +31.28 |
| O17 | -123.549 | -0.20 | +7.19 | +35.47 |
| O18 | -123.674 | -0.08 | +6.75 | +37.74 |
| O19 | -123.589 | -0.16 | +8.94 | +39.29 |
| O20 | -123.533 | -0.22 | +7.25 | +35.80 |
| O21 | -123.662 | -0.09 | +6.50 | +37.42 |
| O22 | -123.680 | -0.07 | +6.73 | +35.17 |
| O23 | -123.578 | -0.17 | +8.85 | +39.87 |
| O24 | -123.567 | -0.18 | +9.00 | +39.68 |
| O25 | -123.667 | -0.08 | +6.51 | +37.31 |
| O26 | -123.931 | +0.18 | +10.91 | +30.66 |
| O27 | -123.936 | +0.19 | +11.15 | +31.04 |
| O28 | -123.880 | +0.13 | +10.90 | +31.66 |
| O29 | -123.762 | +0.01 | +10.16 | +38.55 |
| O30 | -123.703 | -0.05 | +6.98 | +35.32 |
| O31 | -123.517 | -0.23 | +7.11 | +35.93 |
| O32 | -123.665 | -0.08 | +9.01 | +40.27 |
| O33 | -124.027 | +0.28 | +11.00 | +31.89 |
| O34 | -123.888 | +0.14 | +10.92 | +31.47 |
| O35 | -123.827 | +0.08 | +10.67 | +30.54 |
| O36 | -123.752 | 0.00 | +10.23 | +39.41 |

The Madelung potentials are Ewald sums over point charges at the other nuclei. A higher one binds electrons more tightly, but it leaves out the atom's own charge and the shapes of its neighbours, so it need not follow small shifts. Their energy, E = ½ Σ qV, is -5.00 eV per atom with the Bader charges and -65.77 with the nominal ones.

## Thermal expansion and heat capacity of polymorph S6

The phonons here are calculated in the learned interatomic potential that was used for the structure search.

A harmonic crystal doesn't expand. A real one does because its frequencies change with strain, so that straining it can lower the phonons' free energy at the cost of some elastic energy. Two routes are taken. The first expands to first order about the static structure, which gives every direction. The second finds the least of the free energy over several volumes, which also gives the bulk modulus against temperature, but it keeps the static shape of the cell at each volume. Neither includes the change of frequency that the phonons' own amplitudes bring.

### Polymorph S6

The structure (P1, 52 atoms) was taken from DFT and relaxed again in the learned potential, since phonons need a structure at rest in the forces that are used. Its volume went from 12.498 to 12.631 Å³ per atom, a change of 1.1%, and the furthest that an atom moved within the cell was 0.102 Å. The conventional cell is then a = 7.388, b = 9.023 and c = 10.362 Å, with α = 93.7°, β = 107.2° and γ = 92.9°.

The force constants come from moving each of the 52 atoms of the primitive cell by ±0.02 Å along three axes, in a supercell of 3484 atoms whose shortest repeat is 38.0 Å. On a mesh of 8×6×6 wave vectors, which avoids Γ, the frequencies reach 48.91 THz and average 17.23 THz. The lowest is 0.03 THz, so none on this mesh is imaginary.

The softest interpolated modes were calculated again in supercells that hold their wave vectors, which are given in the conventional cell's reciprocal axes.

| q | Atoms in the supercell | Lowest mode as interpolated (THz) | Calculated directly (THz) |
| --- | --- | --- | --- |
| (−1/20, 1/10, −1/10) | 1040 | 0.14i | 0.29 |

The mesh's modes are spread as follows, per atom of the crystal. Each mode is divided among the elements by their shares of its kinetic energy.

| Frequency (THz) | All | N | O | Mn | Sn |
| --- | --- | --- | --- | --- | --- |
| 0.00 to 1.63 | 0.1182 | 0.0163 | 0.0735 | 0.0078 | 0.0206 |
| 1.63 to 3.26 | 0.3369 | 0.0417 | 0.2544 | 0.0188 | 0.0220 |
| 3.26 to 4.89 | 0.3818 | 0.0351 | 0.2951 | 0.0327 | 0.0189 |
| 4.89 to 6.52 | 0.3301 | 0.0267 | 0.2695 | 0.0195 | 0.0145 |
| 6.52 to 8.15 | 0.1983 | 0.0185 | 0.1464 | 0.0246 | 0.0088 |
| 8.15 to 9.78 | 0.0833 | 0.0062 | 0.0686 | 0.0058 | 0.0027 |
| 9.78 to 11.41 | 0.1278 | 0.0107 | 0.0939 | 0.0046 | 0.0187 |
| 11.41 to 13.04 | 0.0389 | 0.0030 | 0.0274 | 0.0011 | 0.0074 |
| 19.57 to 21.20 | 0.0192 | 0.0011 | 0.0181 | 0.0000 | 0.0000 |
| 21.20 to 22.83 | 0.3077 | 0.0253 | 0.2818 | 0.0002 | 0.0005 |
| 22.83 to 24.46 | 0.3654 | 0.1797 | 0.1846 | 0.0001 | 0.0010 |
| 29.35 to 30.98 | 0.0847 | 0.0152 | 0.0694 | 0.0001 | 0.0000 |
| 30.98 to 32.61 | 0.1461 | 0.0168 | 0.1292 | 0.0001 | 0.0000 |
| 37.50 to 39.13 | 0.0853 | 0.0509 | 0.0344 | 0.0000 | 0.0000 |
| 39.13 to 40.76 | 0.0900 | 0.0554 | 0.0345 | 0.0000 | 0.0001 |
| 40.76 to 42.40 | 0.0554 | 0.0355 | 0.0199 | 0.0000 | 0.0000 |
| 45.66 to 47.29 | 0.0482 | 0.0323 | 0.0159 | 0.0000 | 0.0000 |
| 47.29 to 48.92 | 0.1826 | 0.1220 | 0.0605 | 0.0000 | 0.0000 |

#### Heat capacity and entropy

With x = hν/kT, a mode adds k·x²eˣ/(eˣ − 1)² to the heat capacity, k[x/(eˣ − 1) − ln(1 − e⁻ˣ)] to the entropy, and hν/2 + kT ln(1 − e⁻ˣ) to the free energy. These are averaged over the mesh, and given per atom. The mean square frequency is 512.71 THz², which corresponds to a Debye temperature of (h/k)·√(5⟨ν²⟩/3) = 1403 K.

| T (K) | Free energy (meV) | Energy (meV) | Entropy (k) | Cv (k) | Cv (J/(g K)) |
| --- | --- | --- | --- | --- | --- |
| 0 | 106.89 | 106.89 | 0.0000 | 0.0000 | 0.0000 |
| 30 | 106.81 | 107.08 | 0.1061 | 0.2302 | 0.0912 |
| 40 | 106.68 | 107.34 | 0.1910 | 0.3670 | 0.1454 |
| 50 | 106.47 | 107.71 | 0.2875 | 0.5020 | 0.1989 |
| 75 | 105.57 | 109.12 | 0.5486 | 0.7924 | 0.3139 |
| 100 | 104.11 | 111.07 | 0.8074 | 1.0053 | 0.3982 |
| 125 | 102.11 | 113.41 | 1.0493 | 1.1613 | 0.4601 |
| 150 | 99.60 | 116.05 | 1.2722 | 1.2840 | 0.5087 |
| 200 | 93.25 | 122.03 | 1.6700 | 1.4846 | 0.5881 |
| 250 | 85.28 | 128.81 | 2.0204 | 1.6596 | 0.6575 |
| 300 | 75.88 | 136.30 | 2.3372 | 1.8175 | 0.7200 |
| 350 | 65.18 | 144.45 | 2.6282 | 1.9586 | 0.7759 |
| 400 | 53.26 | 153.16 | 2.8980 | 2.0829 | 0.8252 |
| 450 | 40.23 | 162.37 | 3.1498 | 2.1913 | 0.8681 |
| 500 | 26.14 | 172.02 | 3.3856 | 2.2852 | 0.9053 |
| 600 | −4.92 | 192.40 | 3.8163 | 2.4362 | 0.9651 |
| 700 | −39.50 | 213.90 | 4.2007 | 2.5485 | 1.0096 |
| 800 | −77.21 | 236.24 | 4.5468 | 2.6328 | 1.0430 |
| 900 | −117.77 | 259.21 | 4.8607 | 2.6969 | 1.0684 |
| 1000 | −160.91 | 282.68 | 5.1476 | 2.7463 | 1.0880 |

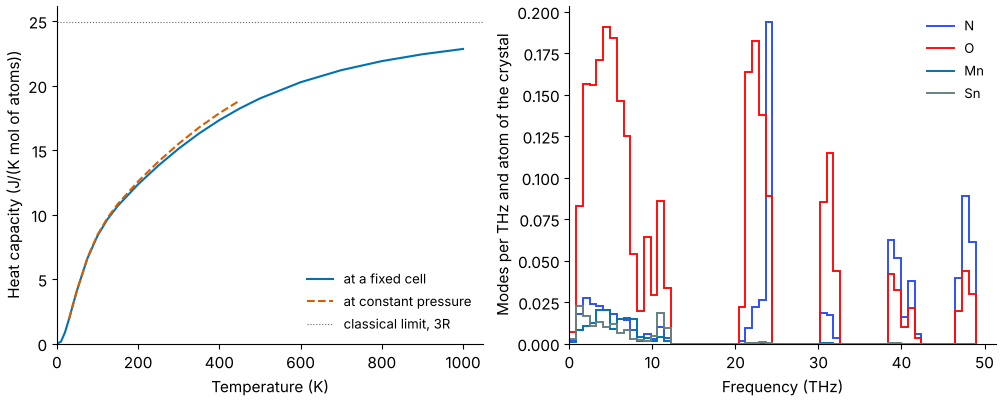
The lattice's heat capacity in S6 (left), and the density of the phonons from which it comes, divided among the elements by their shares of each mode's kinetic energy (right). The curve at constant pressure ends before the strain from warming passes 1.7% in the mean or 3% in one direction.

#### Stiffness

The cell was strained by ±0.6% in each of the six Voigt directions, with shears as engineering strains, and its atoms were relaxed each time. x, y and z are the Cartesian axes in which the conventional cell's unit vectors are a = (1.000, 0.000, 0.000), b = (−0.050, 0.999, 0.000), c = (−0.295, −0.080, 0.952). Stresses are in GPa, and positive in tension.

| Strain | xx | yy | zz | yz | xz | xy | Energy (meV/atom) | Largest shift (Å) |
| --- | --- | --- | --- | --- | --- | --- | --- | --- |
| +xx | 0.193 | 0.136 | −0.005 | −0.008 | −0.009 | −0.011 | 0.044 | 0.036 |
| −xx | −0.205 | −0.138 | 0.000 | 0.008 | 0.009 | 0.011 | 0.046 | 0.034 |
| +yy | 0.135 | 0.305 | 0.004 | −0.014 | 0.003 | −0.048 | 0.070 | 0.043 |
| −yy | −0.138 | −0.305 | −0.010 | 0.014 | −0.004 | 0.047 | 0.070 | 0.042 |
| +zz | −0.003 | 0.006 | 0.204 | 0.002 | −0.026 | 0.016 | 0.046 | 0.042 |
| −zz | 0.002 | −0.009 | −0.214 | −0.003 | 0.025 | −0.018 | 0.048 | 0.040 |
| +yz | −0.008 | −0.015 | 0.001 | 0.048 | 0.003 | 0.007 | 0.009 | 0.013 |
| −yz | 0.007 | 0.013 | −0.004 | −0.048 | −0.003 | −0.007 | 0.009 | 0.014 |
| +xz | −0.010 | 0.003 | −0.027 | 0.003 | 0.047 | −0.007 | 0.009 | 0.021 |
| −xz | 0.009 | −0.004 | 0.024 | −0.002 | −0.048 | 0.007 | 0.009 | 0.021 |
| +xy | −0.010 | −0.047 | 0.016 | 0.007 | −0.007 | 0.165 | 0.037 | 0.022 |
| −xy | 0.010 | 0.048 | −0.019 | −0.007 | 0.007 | −0.168 | 0.037 | 0.021 |

Each column of the stiffness is the difference between two such stresses over 0.012. So C₁₁ = (0.193 − (−0.205))/0.012 = 33.2 GPa. Making the matrix symmetric and giving it the relaxed structure's symmetry changes no entry by more than 0.1 GPa.

| C (GPa) | xx | yy | zz | yz | xz | xy |
| --- | --- | --- | --- | --- | --- | --- |
| xx | 33.2 | 22.8 | −0.4 | −1.3 | −1.5 | −1.7 |
| yy | 22.8 | 50.8 | 1.2 | −2.3 | 0.6 | −7.9 |
| zz | −0.4 | 1.2 | 34.9 | 0.4 | −4.2 | 2.9 |
| yz | −1.3 | −2.3 | 0.4 | 8.0 | 0.4 | 1.2 |
| xz | −1.5 | 0.6 | −4.2 | 0.4 | 7.9 | −1.1 |
| xy | −1.7 | −7.9 | 2.9 | 1.2 | −1.1 | 27.7 |

Its least eigenvalue is 6.7 GPa, so it resists every strain. Its inverse is the compliance S, and one over the sum of S's upper left nine entries is the static bulk modulus under even pressure, 15.4 GPa.

#### Grüneisen parameters

The force constants were calculated again in each of the twelve strained cells. A mode with eigenvector e and angular frequency ω then has γᵢ = −⟨e|∂D/∂εᵢ|e⟩/(2ω²) = −∂ln ω/∂εᵢ, where D is the dynamical matrix, and its volume parameter is the mean of γ along x, y and z. The optical modes at Γ are these. Modes within 0.005 THz share their mean. No separate long-range electric term is added to the phonons, so the splitting of longitudinal from transverse optical modes is missing at Γ and rough near it.

| Mode | THz | Mostly | γ xx | γ yy | γ zz | γ volume |
| --- | --- | --- | --- | --- | --- | --- |
| 4 | 0.91 | O 63% | 0.88 | 3.79 | −0.62 | 1.35 |
| 5 | 1.09 | O 53% | 2.37 | 2.53 | 0.66 | 1.85 |
| 6 | 1.29 | O 79% | 0.68 | 2.58 | 3.02 | 2.09 |
| 7 | 1.55 | O 52% | −0.70 | −0.05 | 1.57 | 0.27 |
| 8 | 1.65 | O 76% | 1.71 | 0.80 | 1.63 | 1.38 |
| 9 | 1.76 | O 80% | 1.63 | 2.13 | 0.50 | 1.42 |
| 10 | 1.95 | O 75% | 0.95 | 0.82 | 0.33 | 0.70 |
| 11 | 2.07 | O 80% | −0.49 | 1.25 | 1.59 | 0.78 |
| 12 | 2.16 | O 79% | 0.90 | 2.76 | 1.68 | 1.78 |
| 13 | 2.23 | O 81% | 2.02 | 2.31 | 2.44 | 2.26 |
| 14 | 2.36 | O 76% | 1.27 | 3.48 | 1.24 | 2.00 |
| 15 | 2.43 | O 78% | 1.19 | 1.95 | 1.65 | 1.59 |
| 16 | 2.50 | O 82% | −0.17 | 0.59 | 1.09 | 0.50 |
| 17 | 2.53 | O 81% | 0.05 | 1.03 | 2.20 | 1.09 |
| 18 | 2.57 | O 76% | 0.99 | 1.01 | 1.46 | 1.15 |
| 19 | 2.64 | O 81% | 0.52 | 1.75 | 1.95 | 1.41 |
| 20 | 2.81 | O 77% | 1.54 | 1.26 | 2.38 | 1.72 |
| 21 | 2.90 | O 72% | 0.23 | 0.45 | 0.43 | 0.37 |
| 22 | 3.00 | O 69% | 0.73 | 1.87 | 1.05 | 1.21 |
| 23 | 3.13 | O 76% | 0.69 | 1.16 | 0.40 | 0.75 |
| 24 | 3.19 | O 81% | 0.83 | 1.36 | 1.72 | 1.30 |
| 25 | 3.34 | O 64% | 0.93 | 0.85 | 0.58 | 0.79 |
| 26 | 3.41 | O 69% | 1.37 | 1.40 | 0.71 | 1.16 |
| 27 | 3.47 | O 67% | 0.27 | 0.48 | 0.46 | 0.40 |
| 28 | 3.60 | O 69% | 0.69 | 1.27 | 0.98 | 0.98 |
| 29 | 3.64 | O 72% | 0.92 | 1.27 | 0.75 | 0.98 |
| 30 | 3.71 | O 75% | 0.88 | 1.18 | 0.65 | 0.90 |
| 31 | 3.83 | O 82% | 1.06 | 0.72 | 1.27 | 1.02 |
| 32 | 3.86 | O 75% | 0.39 | 1.12 | 0.54 | 0.68 |
| 33 | 3.89 | O 82% | 1.07 | 1.30 | 0.74 | 1.04 |
| 34 | 4.05 | O 67% | 0.55 | 0.24 | 0.73 | 0.51 |
| 35 | 4.16 | O 83% | 1.34 | 2.04 | 0.67 | 1.35 |
| 36 | 4.25 | O 79% | 1.30 | 0.99 | 0.47 | 0.92 |
| 37 | 4.31 | O 78% | 1.08 | 1.30 | 1.17 | 1.18 |
| 38 | 4.32 | O 80% | 0.97 | 0.78 | 0.88 | 0.88 |
| 39 | 4.44 | O 85% | 1.99 | 0.78 | 0.93 | 1.23 |
| 40 | 4.51 | O 86% | 1.69 | 1.13 | 1.18 | 1.33 |
| 41 | 4.56 | O 84% | 0.92 | 1.31 | 0.81 | 1.02 |
| 42 | 4.57 | O 67% | 0.25 | 0.74 | 0.73 | 0.58 |
| 43 | 4.82 | O 84% | 1.01 | 0.78 | 0.57 | 0.79 |
| 44 | 4.87 | O 84% | 0.68 | 0.81 | 0.67 | 0.72 |
| 45 | 4.98 | O 83% | 0.90 | 0.17 | 1.01 | 0.69 |
| 46 | 5.08 | O 90% | 1.35 | 1.23 | 0.33 | 0.97 |
| 47 | 5.21 | O 83% | 1.58 | 0.46 | 0.83 | 0.96 |
| 48 | 5.30 | O 90% | 0.61 | 0.23 | 0.82 | 0.55 |
| 49 | 5.41 | O 86% | 2.12 | 0.61 | 0.76 | 1.16 |
| 50 | 5.50 | O 84% | 0.89 | 1.13 | 0.71 | 0.91 |
| 51 | 5.53 | O 88% | 1.42 | 0.13 | 0.64 | 0.73 |
| 52 | 5.59 | O 89% | 1.35 | 1.29 | 0.72 | 1.12 |
| 53 | 5.66 | O 80% | 1.43 | 0.39 | 0.74 | 0.85 |
| 54 | 5.70 | O 82% | 1.31 | 0.20 | 0.72 | 0.74 |
| 55 | 5.83 | O 88% | 0.47 | 0.01 | 0.92 | 0.47 |
| 56 | 5.94 | O 83% | 0.87 | 0.79 | 1.12 | 0.92 |
| 57 | 6.07 | O 82% | 0.37 | 0.80 | 0.71 | 0.63 |
| 58 | 6.16 | O 85% | 0.88 | 0.87 | 0.57 | 0.78 |
| 59 | 6.34 | O 79% | 0.64 | 0.48 | 0.83 | 0.65 |
| 60 | 6.38 | O 85% | 0.45 | 0.80 | 1.32 | 0.86 |
| 61 | 6.54 | O 73% | 0.71 | 0.90 | 1.31 | 0.98 |
| 62 | 6.60 | O 87% | 0.33 | 0.42 | 1.23 | 0.66 |
| 63 | 6.89 | O 83% | 0.29 | 0.68 | 0.71 | 0.56 |
| 64 | 6.97 | O 61% | 0.83 | 1.16 | 0.47 | 0.82 |
| 65 | 7.01 | O 78% | 0.31 | 0.70 | 0.58 | 0.53 |
| 66 | 7.09 | O 74% | −0.01 | 0.06 | 1.07 | 0.38 |
| 67 | 7.25 | O 88% | 0.69 | 1.34 | 0.49 | 0.84 |
| 68 | 7.35 | O 43% | 0.69 | 0.90 | 0.02 | 0.54 |
| 69 | 7.38 | O 69% | 0.83 | 0.68 | 0.38 | 0.63 |
| 70 | 7.98 | O 56% | −0.18 | −0.33 | 1.59 | 0.36 |
| 71 | 8.03 | O 64% | −0.23 | −0.28 | 1.66 | 0.39 |
| 72 | 8.65 | O 61% | 1.16 | 1.78 | 0.80 | 1.24 |
| 73 | 8.90 | O 87% | 0.44 | 0.73 | 0.36 | 0.51 |
| 74 | 9.30 | O 89% | 0.66 | 1.09 | 0.04 | 0.60 |
| 75 | 9.33 | O 90% | 0.00 | 0.30 | 0.54 | 0.28 |
| 76 | 9.52 | O 91% | 0.30 | 0.59 | 0.66 | 0.52 |
| 77 | 10.48 | O 70% | 0.50 | 0.76 | 0.00 | 0.42 |
| 78 | 10.77 | O 67% | 0.01 | 0.27 | 0.55 | 0.28 |
| 79 | 10.91 | O 77% | 0.30 | 0.58 | 0.06 | 0.31 |
| 80 | 11.03 | O 69% | 0.15 | 0.31 | 0.58 | 0.35 |
| 81 | 11.07 | O 82% | 0.52 | 0.72 | 0.00 | 0.41 |
| 82 | 11.27 | O 75% | 0.65 | 1.31 | −0.10 | 0.62 |
| 83 | 11.52 | O 71% | 0.78 | 1.13 | −0.27 | 0.55 |
| 84 | 11.80 | O 71% | 0.88 | 1.11 | −0.57 | 0.48 |
| 85 | 21.13 | O 94% | −0.03 | 0.10 | 0.00 | 0.02 |
| 86 | 21.53 | O 94% | 0.09 | 0.06 | 0.09 | 0.08 |
| 87 | 21.58 | O 95% | 0.10 | 0.10 | 0.02 | 0.07 |
| 88 | 21.70 | O 95% | 0.08 | 0.10 | 0.10 | 0.10 |
| 89 | 21.77 | O 95% | 0.14 | 0.07 | −0.03 | 0.06 |
| 90 | 21.81 | O 94% | 0.15 | 0.10 | 0.06 | 0.10 |
| 91 | 21.86 | O 94% | 0.05 | 0.05 | 0.17 | 0.09 |
| 92 | 21.94 | O 95% | 0.16 | 0.15 | −0.05 | 0.09 |
| 93 | 22.03 | O 94% | 0.08 | −0.02 | 0.12 | 0.06 |
| 94 | 22.09 | O 93% | 0.11 | 0.02 | 0.29 | 0.14 |
| 95 | 22.25 | O 91% | 0.07 | 0.04 | 0.18 | 0.10 |
| 96 | 22.29 | O 92% | 0.06 | 0.01 | 0.15 | 0.07 |
| 97 | 22.38 | O 88% | 0.07 | 0.06 | 0.15 | 0.09 |
| 98 | 22.59 | O 81% | 0.08 | 0.25 | −0.13 | 0.07 |
| 99 | 22.66 | O 88% | 0.04 | 0.05 | −0.04 | 0.02 |
| 100 | 22.68 | O 86% | −0.02 | −0.10 | −0.04 | −0.05 |
| 101 | 22.73 | O 89% | 0.06 | 0.16 | −0.05 | 0.06 |
| 102 | 22.83 | O 89% | 0.09 | 0.16 | −0.02 | 0.07 |
| 103 | 22.89 | O 86% | −0.09 | −0.06 | −0.02 | −0.05 |
| 104 | 23.03 | O 87% | −0.09 | 0.01 | −0.01 | −0.03 |
| 105 | 23.18 | O 66% | −0.01 | 0.27 | −0.02 | 0.08 |
| 106 | 23.33 | O 91% | 0.20 | 0.37 | −0.07 | 0.17 |
| 107 | 23.38 | O 76% | 0.11 | 0.24 | −0.02 | 0.11 |
| 108 | 23.44 | O 87% | 0.21 | 0.35 | −0.08 | 0.16 |
| 109 | 23.69 | N 71% | 0.02 | −0.03 | −0.02 | −0.01 |
| 110 | 23.72 | N 70% | 0.06 | 0.11 | 0.03 | 0.06 |
| 111 | 23.77 | N 77% | 0.05 | 0.05 | 0.00 | 0.03 |
| 112 | 23.85 | N 66% | 0.11 | 0.14 | −0.02 | 0.07 |
| 113 | 23.86 | N 64% | 0.11 | 0.11 | −0.02 | 0.07 |
| 114 | 23.90 | N 54% | 0.15 | 0.19 | −0.04 | 0.10 |
| 115 | 23.93 | N 73% | 0.03 | 0.04 | 0.00 | 0.02 |
| 116 | 23.96 | N 68% | 0.01 | 0.09 | 0.07 | 0.06 |
| 117 | 24.04 | N 70% | 0.03 | 0.08 | 0.05 | 0.05 |
| 118 | 24.18 | N 74% | 0.09 | 0.13 | 0.01 | 0.08 |
| 119 | 24.20 | N 70% | 0.07 | 0.09 | 0.03 | 0.06 |
| 120 | 24.27 | N 65% | 0.08 | 0.07 | 0.04 | 0.06 |
| 121 | 30.35 | O 79% | 0.10 | 0.12 | −0.02 | 0.06 |
| 122 | 30.61 | O 81% | 0.07 | 0.22 | 0.00 | 0.10 |
| 123 | 30.83 | O 82% | 0.07 | 0.07 | 0.04 | 0.06 |
| 124 | 30.87 | O 84% | 0.08 | 0.22 | 0.01 | 0.10 |
| 125 | 30.92 | O 83% | 0.08 | 0.11 | 0.01 | 0.07 |
| 126 | 31.10 | O 85% | 0.03 | 0.03 | 0.06 | 0.04 |
| 127 | 31.11 | O 85% | 0.20 | 0.26 | −0.01 | 0.15 |
| 128 | 31.39 | O 88% | 0.15 | 0.18 | −0.03 | 0.10 |
| 129 | 31.41 | O 87% | 0.09 | 0.20 | −0.01 | 0.10 |
| 130 | 31.58 | O 88% | −0.01 | 0.07 | 0.11 | 0.05 |
| 131 | 31.89 | O 92% | 0.11 | 0.14 | 0.00 | 0.08 |
| 132 | 32.10 | O 93% | 0.03 | 0.15 | 0.01 | 0.07 |
| 133 | 38.44 | N 58% | 0.12 | 0.19 | −0.01 | 0.10 |
| 134 | 38.53 | N 58% | 0.12 | 0.19 | 0.02 | 0.11 |
| 135 | 38.72 | N 59% | 0.10 | 0.15 | 0.00 | 0.08 |
| 136 | 38.77 | N 61% | 0.11 | 0.18 | −0.03 | 0.09 |
| 137 | 39.03 | N 60% | 0.11 | 0.16 | −0.03 | 0.08 |
| 138 | 39.42 | N 62% | 0.09 | 0.19 | 0.02 | 0.10 |
| 139 | 39.57 | N 61% | 0.16 | 0.23 | 0.01 | 0.13 |
| 140 | 39.74 | N 63% | 0.14 | 0.22 | 0.00 | 0.12 |
| 141 | 39.88 | N 61% | 0.14 | 0.20 | 0.02 | 0.12 |
| 142 | 40.24 | N 64% | 0.07 | 0.09 | 0.05 | 0.07 |
| 143 | 41.41 | N 64% | 0.15 | 0.19 | −0.04 | 0.10 |
| 144 | 41.75 | N 64% | 0.08 | 0.15 | −0.03 | 0.07 |
| 145 | 46.99 | N 67% | 0.03 | 0.03 | −0.02 | 0.01 |
| 146 | 47.08 | N 67% | 0.05 | 0.05 | 0.02 | 0.04 |
| 147 | 47.23 | N 67% | 0.04 | 0.02 | −0.02 | 0.01 |
| 148 | 47.35 | N 67% | 0.05 | 0.00 | 0.04 | 0.03 |
| 149 | 47.57 | N 67% | 0.01 | 0.00 | 0.10 | 0.04 |
| 150 | 47.69 | N 67% | 0.01 | −0.02 | 0.13 | 0.04 |
| 151 | 47.78 | N 67% | 0.01 | 0.03 | 0.05 | 0.03 |
| 152 | 47.89 | N 67% | 0.05 | 0.03 | −0.01 | 0.02 |
| 153 | 48.01 | N 67% | 0.05 | −0.01 | 0.10 | 0.05 |
| 154 | 48.30 | N 67% | 0.06 | 0.06 | 0.15 | 0.09 |
| 155 | 48.43 | N 67% | 0.04 | 0.01 | 0.07 | 0.04 |
| 156 | 48.54 | N 67% | 0.04 | 0.03 | 0.11 | 0.06 |

Over the whole mesh, with the branches numbered by frequency at each wave vector:

| Branch | Range (THz) | Mean γ | Its standard deviation | Heat capacity at 300 K (k) | Mostly |
| --- | --- | --- | --- | --- | --- |
| 1 | 0.03 to 1.16 | 1.41 | 1.00 | 0.991 | O 56% |
| 2 | 0.33 to 1.30 | 1.04 | 0.65 | 0.998 | O 58% |
| 3 | 0.53 to 1.38 | 1.09 | 0.63 | 0.997 | O 61% |
| 4 | 0.92 to 1.48 | 0.96 | 0.47 | 0.996 | O 63% |
| 5 | 1.11 to 1.59 | 0.86 | 0.46 | 0.996 | O 65% |
| 6 | 1.30 to 1.69 | 0.81 | 0.49 | 0.995 | O 69% |
| 7 | 1.53 to 1.80 | 0.74 | 0.41 | 0.994 | O 67% |
| 8 | 1.63 to 1.89 | 0.90 | 0.47 | 0.993 | O 70% |
| 9 | 1.75 to 2.01 | 1.17 | 0.42 | 0.993 | O 73% |
| 10 | 1.85 to 2.08 | 1.22 | 0.47 | 0.992 | O 74% |
| 11 | 1.96 to 2.13 | 1.41 | 0.36 | 0.991 | O 75% |
| 12 | 2.07 to 2.26 | 1.61 | 0.46 | 0.990 | O 77% |
| 13 | 2.12 to 2.35 | 1.50 | 0.42 | 0.989 | O 77% |
| 14 | 2.20 to 2.41 | 1.52 | 0.37 | 0.989 | O 76% |
| 15 | 2.28 to 2.48 | 1.54 | 0.34 | 0.988 | O 78% |
| 16 | 2.38 to 2.59 | 1.29 | 0.30 | 0.987 | O 78% |
| 17 | 2.46 to 2.65 | 1.21 | 0.34 | 0.986 | O 78% |
| 18 | 2.55 to 2.73 | 1.26 | 0.28 | 0.985 | O 78% |
| 19 | 2.62 to 2.85 | 1.39 | 0.27 | 0.984 | O 78% |
| 20 | 2.73 to 2.91 | 1.38 | 0.25 | 0.983 | O 76% |
| 21 | 2.81 to 3.06 | 1.12 | 0.28 | 0.982 | O 76% |
| 22 | 2.93 to 3.15 | 1.13 | 0.30 | 0.980 | O 76% |
| 23 | 3.02 to 3.25 | 1.02 | 0.28 | 0.979 | O 76% |
| 24 | 3.11 to 3.34 | 1.00 | 0.28 | 0.978 | O 75% |
| 25 | 3.26 to 3.41 | 1.11 | 0.23 | 0.977 | O 74% |
| 26 | 3.32 to 3.50 | 1.17 | 0.21 | 0.975 | O 75% |
| 27 | 3.39 to 3.56 | 1.13 | 0.31 | 0.974 | O 75% |
| 28 | 3.48 to 3.64 | 1.21 | 0.25 | 0.973 | O 75% |
| 29 | 3.57 to 3.77 | 1.03 | 0.20 | 0.972 | O 76% |
| 30 | 3.67 to 3.82 | 0.86 | 0.22 | 0.971 | O 76% |
| 31 | 3.77 to 3.94 | 0.88 | 0.23 | 0.969 | O 76% |
| 32 | 3.86 to 4.03 | 0.86 | 0.17 | 0.967 | O 74% |
| 33 | 3.93 to 4.09 | 0.96 | 0.16 | 0.966 | O 77% |
| 34 | 4.04 to 4.16 | 1.00 | 0.18 | 0.965 | O 76% |
| 35 | 4.11 to 4.23 | 1.08 | 0.14 | 0.964 | O 79% |
| 36 | 4.20 to 4.33 | 1.03 | 0.13 | 0.962 | O 78% |
| 37 | 4.28 to 4.40 | 1.07 | 0.14 | 0.961 | O 77% |
| 38 | 4.33 to 4.47 | 1.05 | 0.14 | 0.960 | O 78% |
| 39 | 4.40 to 4.51 | 1.09 | 0.13 | 0.959 | O 79% |
| 40 | 4.45 to 4.61 | 1.10 | 0.14 | 0.957 | O 81% |
| 41 | 4.51 to 4.71 | 1.08 | 0.13 | 0.956 | O 80% |
| 42 | 4.57 to 4.82 | 0.95 | 0.18 | 0.954 | O 79% |
| 43 | 4.73 to 4.88 | 0.92 | 0.21 | 0.952 | O 82% |
| 44 | 4.83 to 5.01 | 0.77 | 0.16 | 0.950 | O 81% |
| 45 | 4.91 to 5.12 | 0.74 | 0.13 | 0.948 | O 82% |
| 46 | 4.98 to 5.16 | 0.73 | 0.14 | 0.947 | O 82% |
| 47 | 5.05 to 5.23 | 0.75 | 0.15 | 0.945 | O 82% |
| 48 | 5.13 to 5.32 | 0.78 | 0.14 | 0.944 | O 83% |
| 49 | 5.21 to 5.42 | 0.75 | 0.17 | 0.942 | O 83% |
| 50 | 5.32 to 5.49 | 0.83 | 0.13 | 0.940 | O 83% |
| 51 | 5.40 to 5.58 | 0.84 | 0.10 | 0.938 | O 84% |
| 52 | 5.49 to 5.64 | 0.87 | 0.16 | 0.936 | O 85% |
| 53 | 5.56 to 5.73 | 0.74 | 0.22 | 0.934 | O 83% |
| 54 | 5.70 to 5.85 | 0.77 | 0.19 | 0.932 | O 81% |
| 55 | 5.79 to 5.96 | 0.61 | 0.08 | 0.930 | O 83% |
| 56 | 5.89 to 6.02 | 0.65 | 0.12 | 0.928 | O 80% |
| 57 | 5.98 to 6.14 | 0.69 | 0.08 | 0.926 | O 81% |
| 58 | 6.05 to 6.24 | 0.71 | 0.07 | 0.923 | O 80% |
| 59 | 6.17 to 6.34 | 0.71 | 0.10 | 0.921 | O 79% |
| 60 | 6.26 to 6.49 | 0.71 | 0.12 | 0.917 | O 79% |
| 61 | 6.34 to 6.59 | 0.80 | 0.10 | 0.915 | O 79% |
| 62 | 6.51 to 6.66 | 0.65 | 0.07 | 0.912 | O 83% |
| 63 | 6.58 to 6.91 | 0.63 | 0.09 | 0.908 | O 76% |
| 64 | 6.67 to 6.99 | 0.63 | 0.10 | 0.906 | O 74% |
| 65 | 6.89 to 7.13 | 0.56 | 0.09 | 0.902 | O 73% |
| 66 | 6.99 to 7.25 | 0.61 | 0.08 | 0.899 | O 75% |
| 67 | 7.09 to 7.29 | 0.70 | 0.13 | 0.896 | O 77% |
| 68 | 7.24 to 7.48 | 0.65 | 0.13 | 0.893 | O 76% |
| 69 | 7.38 to 7.60 | 0.54 | 0.06 | 0.888 | O 71% |
| 70 | 7.63 to 7.98 | 0.37 | 0.16 | 0.879 | O 64% |
| 71 | 7.83 to 8.13 | 0.50 | 0.08 | 0.875 | O 67% |
| 72 | 8.18 to 8.67 | 1.33 | 0.12 | 0.861 | O 70% |
| 73 | 8.91 to 9.22 | 0.43 | 0.05 | 0.843 | O 85% |
| 74 | 9.30 to 9.55 | 0.30 | 0.07 | 0.830 | O 87% |
| 75 | 9.36 to 9.72 | 0.47 | 0.06 | 0.826 | O 87% |
| 76 | 9.52 to 10.18 | 0.51 | 0.08 | 0.816 | O 84% |
| 77 | 10.47 to 10.62 | 0.40 | 0.04 | 0.793 | O 73% |
| 78 | 10.60 to 10.89 | 0.36 | 0.08 | 0.786 | O 72% |
| 79 | 10.76 to 10.98 | 0.29 | 0.05 | 0.782 | O 69% |
| 80 | 10.89 to 11.13 | 0.37 | 0.04 | 0.777 | O 69% |
| 81 | 10.97 to 11.29 | 0.48 | 0.05 | 0.772 | O 77% |
| 82 | 11.17 to 11.43 | 0.55 | 0.05 | 0.767 | O 75% |
| 83 | 11.48 to 11.92 | 0.53 | 0.05 | 0.755 | O 71% |
| 84 | 11.77 to 12.09 | 0.44 | 0.03 | 0.747 | O 70% |
| 85 | 21.13 to 21.14 | 0.02 | 0.00 | 0.417 | O 94% |
| 86 | 21.51 to 21.54 | 0.08 | 0.00 | 0.404 | O 94% |
| 87 | 21.57 to 21.60 | 0.07 | 0.00 | 0.403 | O 95% |
| 88 | 21.69 to 21.72 | 0.09 | 0.00 | 0.399 | O 95% |
| 89 | 21.77 to 21.79 | 0.08 | 0.01 | 0.397 | O 95% |
| 90 | 21.79 to 21.82 | 0.09 | 0.01 | 0.396 | O 95% |
| 91 | 21.85 to 21.87 | 0.10 | 0.00 | 0.394 | O 94% |
| 92 | 21.94 to 21.98 | 0.10 | 0.00 | 0.391 | O 95% |
| 93 | 22.00 to 22.03 | 0.06 | 0.00 | 0.389 | O 94% |
| 94 | 22.09 to 22.10 | 0.14 | 0.00 | 0.387 | O 93% |
| 95 | 22.23 to 22.25 | 0.09 | 0.00 | 0.382 | O 91% |
| 96 | 22.29 to 22.30 | 0.08 | 0.00 | 0.381 | O 92% |
| 97 | 22.38 to 22.39 | 0.09 | 0.00 | 0.378 | O 88% |
| 98 | 22.57 to 22.60 | 0.07 | 0.00 | 0.372 | O 82% |
| 99 | 22.66 to 22.67 | 0.01 | 0.01 | 0.370 | O 88% |
| 100 | 22.68 to 22.69 | −0.05 | 0.00 | 0.369 | O 87% |
| 101 | 22.73 to 22.74 | 0.06 | 0.01 | 0.367 | O 89% |
| 102 | 22.83 to 22.85 | 0.08 | 0.00 | 0.364 | O 89% |
| 103 | 22.89 to 22.91 | −0.05 | 0.00 | 0.362 | O 86% |
| 104 | 23.02 to 23.04 | −0.03 | 0.00 | 0.359 | O 86% |
| 105 | 23.17 to 23.19 | 0.08 | 0.00 | 0.354 | O 66% |
| 106 | 23.32 to 23.34 | 0.17 | 0.00 | 0.350 | O 90% |
| 107 | 23.37 to 23.38 | 0.11 | 0.00 | 0.349 | O 77% |
| 108 | 23.42 to 23.44 | 0.16 | 0.00 | 0.347 | O 88% |
| 109 | 23.69 to 23.69 | −0.01 | 0.00 | 0.340 | N 71% |
| 110 | 23.72 to 23.73 | 0.06 | 0.00 | 0.339 | N 71% |
| 111 | 23.77 to 23.79 | 0.03 | 0.00 | 0.337 | N 76% |
| 112 | 23.84 to 23.85 | 0.08 | 0.00 | 0.336 | N 64% |
| 113 | 23.86 to 23.88 | 0.07 | 0.00 | 0.335 | N 64% |
| 114 | 23.89 to 23.91 | 0.09 | 0.01 | 0.334 | N 57% |
| 115 | 23.92 to 23.94 | 0.03 | 0.00 | 0.333 | N 72% |
| 116 | 23.96 to 23.98 | 0.06 | 0.00 | 0.332 | N 68% |
| 117 | 24.04 to 24.05 | 0.05 | 0.00 | 0.330 | N 70% |
| 118 | 24.18 to 24.19 | 0.07 | 0.00 | 0.326 | N 75% |
| 119 | 24.20 to 24.23 | 0.07 | 0.00 | 0.325 | N 69% |
| 120 | 24.27 to 24.28 | 0.05 | 0.00 | 0.324 | N 65% |
| 121 | 30.36 to 30.55 | 0.07 | 0.01 | 0.185 | O 80% |
| 122 | 30.61 to 30.73 | 0.07 | 0.02 | 0.181 | O 82% |
| 123 | 30.73 to 30.85 | 0.08 | 0.01 | 0.179 | O 83% |
| 124 | 30.82 to 30.91 | 0.08 | 0.02 | 0.177 | O 83% |
| 125 | 30.90 to 31.06 | 0.08 | 0.02 | 0.175 | O 84% |
| 126 | 31.01 to 31.21 | 0.07 | 0.02 | 0.173 | O 85% |
| 127 | 31.13 to 31.34 | 0.13 | 0.03 | 0.171 | O 86% |
| 128 | 31.37 to 31.46 | 0.09 | 0.01 | 0.168 | O 87% |
| 129 | 31.42 to 31.55 | 0.07 | 0.01 | 0.167 | O 88% |
| 130 | 31.53 to 31.78 | 0.07 | 0.01 | 0.165 | O 89% |
| 131 | 31.86 to 31.90 | 0.08 | 0.00 | 0.161 | O 92% |
| 132 | 32.07 to 32.12 | 0.07 | 0.00 | 0.157 | O 93% |
| 133 | 38.45 to 38.61 | 0.09 | 0.01 | 0.080 | N 59% |
| 134 | 38.54 to 38.74 | 0.09 | 0.01 | 0.079 | N 60% |
| 135 | 38.68 to 38.95 | 0.09 | 0.01 | 0.078 | N 60% |
| 136 | 38.76 to 39.09 | 0.09 | 0.02 | 0.077 | N 60% |
| 137 | 38.97 to 39.39 | 0.10 | 0.01 | 0.075 | N 61% |
| 138 | 39.11 to 39.56 | 0.12 | 0.01 | 0.073 | N 61% |
| 139 | 39.36 to 39.77 | 0.12 | 0.01 | 0.072 | N 62% |
| 140 | 39.63 to 39.86 | 0.12 | 0.02 | 0.070 | N 61% |
| 141 | 39.89 to 40.88 | 0.08 | 0.02 | 0.065 | N 62% |
| 142 | 40.32 to 41.24 | 0.09 | 0.02 | 0.062 | N 64% |
| 143 | 41.06 to 41.56 | 0.10 | 0.01 | 0.059 | N 64% |
| 144 | 41.35 to 41.74 | 0.08 | 0.01 | 0.058 | N 64% |
| 145 | 46.98 to 47.12 | 0.02 | 0.01 | 0.031 | N 67% |
| 146 | 47.09 to 47.26 | 0.03 | 0.01 | 0.030 | N 67% |
| 147 | 47.17 to 47.46 | 0.03 | 0.01 | 0.030 | N 67% |
| 148 | 47.30 to 47.55 | 0.02 | 0.01 | 0.029 | N 67% |
| 149 | 47.48 to 47.68 | 0.03 | 0.01 | 0.029 | N 67% |
| 150 | 47.63 to 47.76 | 0.04 | 0.01 | 0.028 | N 67% |
| 151 | 47.73 to 47.88 | 0.04 | 0.01 | 0.028 | N 67% |
| 152 | 47.84 to 48.02 | 0.04 | 0.01 | 0.027 | N 67% |
| 153 | 48.01 to 48.28 | 0.07 | 0.01 | 0.027 | N 67% |
| 154 | 48.27 to 48.51 | 0.07 | 0.01 | 0.026 | N 67% |
| 155 | 48.37 to 48.60 | 0.05 | 0.02 | 0.026 | N 67% |
| 156 | 48.50 to 48.91 | 0.07 | 0.01 | 0.025 | N 67% |

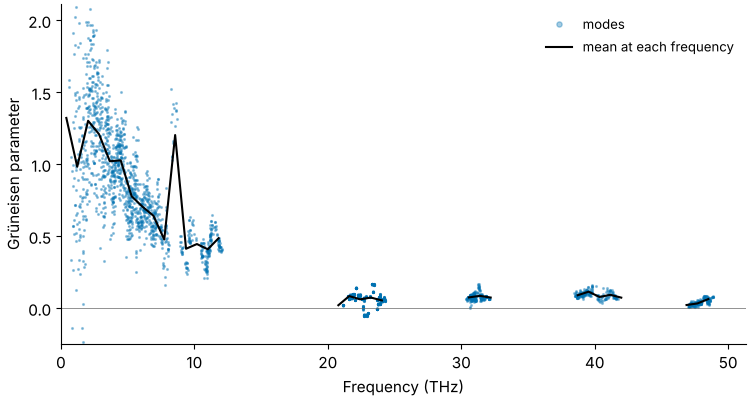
The volume Grüneisen parameters of 2,500 modes of S6 picked at random from the mesh, of which 16 lie outside the plot. A positive one softens as the crystal swells. Modes with a negative one hold 2.0% of the heat capacity at 300 K.

#### Expansion to first order

Warming at a fixed cell builds up a thermal pressure, positive in compression, whose slope with temperature is Σ c·γᵢ/V over the modes, where c is a mode's heat capacity. Letting the cell yield turns that into α = S·Σ c·γ/V. At 300 K, Cv = 1.8175 k per atom and V = 12.631 Å³ per atom, so Cv/V = 1.9867 MPa/K.

| Direction | γ, weighted by heat capacity | Thermal pressure's slope (MPa/K) | α (10⁻⁶/K) |
| --- | --- | --- | --- |
| xx | 0.702 | 1.395 | 36.13 |
| yy | 0.776 | 1.541 | 15.04 |
| zz | 0.785 | 1.560 | 50.16 |
| yz | 0.023 | 0.045 | 8.00 |
| xz | 0.089 | 0.177 | 56.86 |
| xy | 0.173 | 0.344 | 15.79 |

The first three add up to a volume coefficient of 101.3×10⁻⁶/K, and the shears are engineering strains. The tensor's principal values are 10.2, 17.6, 73.5×10⁻⁶/K. Zero-point motion alone swells the static cell by 1.43% in volume. The heat capacity at constant pressure adds T·V·α·C·α, which is 0.0460 k per atom at 300 K.

| T (K) | γ = αBV/Cv | α along a (10⁻⁶/K) | along b | along c | α volume | Volume over the static one (%) | Cp (J/(K mol of atoms)) |
| --- | --- | --- | --- | --- | --- | --- | --- |
| 30 | 1.299 | 6.49 | 1.55 | 7.96 | 21.29 | 1.449 | 1.916 |
| 40 | 1.237 | 10.09 | 3.32 | 11.48 | 32.31 | 1.476 | 3.057 |
| 50 | 1.187 | 13.77 | 4.82 | 14.58 | 42.42 | 1.513 | 4.186 |
| 75 | 1.101 | 21.40 | 7.49 | 20.57 | 62.07 | 1.645 | 6.625 |
| 100 | 1.045 | 26.34 | 9.29 | 24.48 | 74.80 | 1.818 | 8.429 |
| 125 | 1.005 | 29.47 | 10.58 | 27.01 | 83.04 | 2.016 | 9.764 |
| 150 | 0.969 | 31.52 | 11.54 | 28.69 | 88.56 | 2.231 | 10.823 |
| 200 | 0.901 | 33.94 | 12.84 | 30.69 | 95.21 | 2.692 | 12.570 |
| 250 | 0.838 | 35.28 | 13.70 | 31.79 | 98.95 | 3.178 | 14.103 |
| 300 | 0.783 | 36.11 | 14.31 | 32.48 | 101.33 | 3.679 | 15.494 |
| 350 | 0.739 | 36.69 | 14.78 | 32.95 | 102.97 | 4.190 | 16.745 |
| 400 | 0.703 | 37.11 | 15.15 | 33.30 | 104.17 | 4.708 | 17.856 |
| 450 | 0.674 | 37.42 | 15.44 | 33.56 | 105.08 | 5.231 | 18.834 |

Under 30 K the mesh is too coarse for the few modes that count. By 500 K the strain from warming has passed 1.7% in the mean or 3% in one direction, and a theory of first order gives no value.

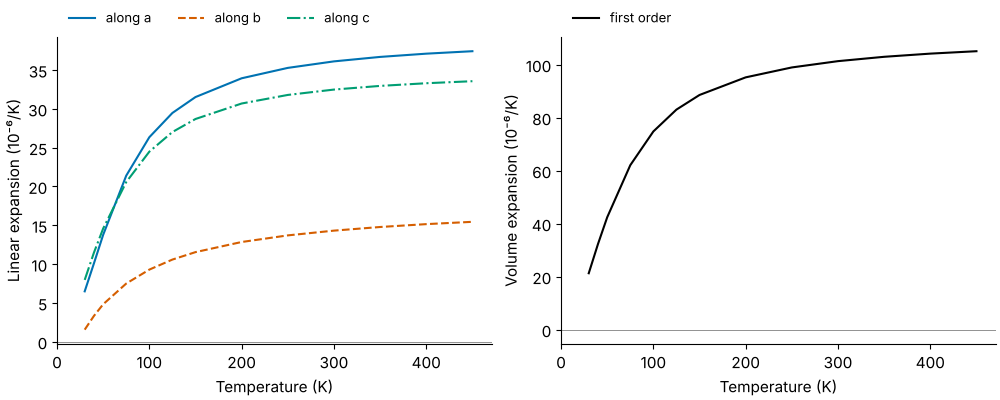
The coefficients of thermal expansion of S6, along the conventional cell's axes to first order (left) and of its volume (right). The first-order curves end before the strain from warming passes 1.7% in the mean or 3% in one direction.

#### The quasi-harmonic approximation over volume

At each of these volumes the cell's shape and the atoms were relaxed in the static potential, and the phonons were calculated again. Energies are in meV per atom, the static one being measured from the static minimum.

| Change (%) | Volume (Å³/atom) | Static energy | Static pressure (GPa) | Lowest mode (THz) | Mean (THz) | Phonons' free energy at 0 K | 300 K | 600 K | 900 K | In the fit |
| --- | --- | --- | --- | --- | --- | --- | --- | --- | --- | --- |
| −3.5 | 12.189 | 0.84 | 0.642 | 0.11 | 17.338 | 107.55 | 77.53 | −1.88 | −113.30 | yes |
| −2.0 | 12.378 | 0.26 | 0.340 | 0.11 | 17.289 | 107.25 | 76.80 | −3.24 | −115.29 | yes |
| −1.0 | 12.505 | 0.06 | 0.162 | 0.07 | 17.258 | 107.06 | 76.33 | −4.09 | −116.54 | yes |
| 0.0 | 12.631 | 0.00 | 0.000 | 0.06 | 17.230 | 106.89 | 75.88 | −4.92 | −117.76 | yes |
| 1.0 | 12.757 | 0.06 | −0.145 | 0.05 | 17.203 | 106.72 | 75.44 | −5.74 | −118.98 | yes |
| 2.0 | 12.884 | 0.23 | −0.276 | 0.01 | 17.177 | 106.56 | 75.02 | −6.54 | −120.15 | no |
| 3.5 | 13.073 | 0.66 | −0.447 | 0.06i | 17.141 | 106.34 | 74.41 | −7.67 | −121.82 | no |
| 5.0 | 13.263 | 1.27 | −0.591 | 0.11i | 17.109 | 106.13 | 73.85 | −8.72 | −123.37 | no |
| 7.0 | 13.515 | 2.33 | −0.751 | 0.13i | 17.070 | 105.89 | 73.16 | −10.03 | −125.31 | no |
| 9.5 | 13.831 | 3.98 | −0.913 | 0.15i | 17.026 | 105.62 | 72.35 | −11.57 | −127.59 | no |

Modes that are imaginary or under 0.1 THz are left out of the sums, and take their entropy with them. So the fit uses the longest run of volumes round the static one in which a real lowest mode keeps a third of its frequency, the share that is left out changes by under 0.05%, the cell relaxed, and the results lie on smooth curves.

Fewer than five volumes remain, or the least free energy lies outside them even at 0 K, so this route gives no value.

#### Error bars

The first-order calculation was repeated with a supercell of 1456 atoms, a mesh of 6×4×4 and strains of ±1.0%. Its lowest mode is 0.32 THz. At 300 K the two runs give the following.

| Run | α along a (10⁻⁶/K) | along b | along c | α volume | γ = αBV/Cv | Static B (GPa) | Cp (J/(K mol of atoms)) | Entropy (J/(K mol of atoms)) |
| --- | --- | --- | --- | --- | --- | --- | --- | --- |
| Main | 36.11 | 14.31 | 32.48 | 101.33 | 0.78 | 15.36 | 15.49 | 19.43 |
| Repeated | 36.74 | 14.66 | 32.22 | 102.09 | 0.79 | 15.38 | 15.50 | 19.44 |

| Value | Source | Arithmetic | Change |
| --- | --- | --- | --- |
| Volume expansion, first order (10⁻⁶/K) | supercell, mesh and strain | 102.09 − 101.33 | 0.76 |
| Grüneisen parameter, αBV/Cv | supercell, mesh and strain | 0.79 − 0.78 | 0.01 |
| Cp (J/(K mol of atoms)) | supercell, mesh and strain | 15.50 − 15.49 | 0.01 |
| Cp (J/(K mol of atoms)) | the expansion's bar | 2 × 0.76/101.33 × 0.38, which is Cp − Cv | 0.01 |
| Vibrational entropy (J/(K mol of atoms)) | supercell, mesh and strain | 19.44 − 19.43 | 0.01 |
| Static bulk modulus (GPa) | supercell, mesh and strain | 15.38 − 15.36 | 0.02 |

A value's bar is the root of the sum of the squares of its changes, and at least one in the last place that is printed.

### The polymorph's values

| At 300 K | Value | Error bar | The bar covers |
| --- | --- | --- | --- |
| Volume expansion, first order (10⁻⁶/K) | 101.3 | ±0.8 | supercell, mesh and strain |
| Grüneisen parameter, αBV/Cv | 0.78 | ±0.01 | supercell, mesh and strain |
| Cp (J/(K mol of atoms)) | 15.49 | ±0.01 | supercell, mesh and strain; the expansion's bar |
| Vibrational entropy (J/(K mol of atoms)) | 19.43 | ±0.01 | supercell, mesh and strain |
| Static bulk modulus (GPa) | 15.4 | ±0.1 | supercell, mesh and strain |
| Cp (J/(g K)) | 0.738 | ±0.001 | supercell, mesh and strain; the expansion's bar |
| Debye temperature of the hot limit, from the mean square frequency (K) | 1403 | not calculated | nothing |

The linear expansion of S6 at 300 K, to first order and in 10⁻⁶/K, is:

| Run | Along a | Along b | Along c | Least principal value | Middle | Greatest |
| --- | --- | --- | --- | --- | --- | --- |
| Main | 36.1 | 14.3 | 32.5 | 10.2 | 17.6 | 73.5 |
| Repeated with other settings | 36.7 | 14.7 | 32.2 | 11.2 | 17.1 | 73.8 |

As a test, six supercells were drawn from the harmonic phonons' own distribution of displacements, with zero-point motion. This is the rms force that the harmonic constants miss in them, as a share of the whole, at the first of 100, 300 and 600 K where it passes 40%. The test's supercell is smaller than the phonons', and has harmonic constants of its own. A large share need not shift an element's mean frequency much.

| T (K) | All atoms of S6 | N | O | Mn | Sn |
| --- | --- | --- | --- | --- | --- |
| 300 | 40% | 28% | 48% | 32% | 26% |
| 600 | 61% | 41% | 70% | 47% | 34% |

No bar covers anharmonicity beyond the quasi-harmonic level or the functional's error. For S6 the route over volume gave too little to compare with, so the expansion's bar lacks the two theories' difference, which may be its largest part. With the force constants interpolated between the supercell's own wave vectors, S6 has imaginary modes down to 0.14i THz, which are left out of any sum that meets them. At q = (−1/20, 1/10, −1/10) in the conventional cell's reciprocal axes, interpolation gives 0.14i THz, and a supercell that holds that wave vector gives 0.29 THz. So that mode is an artefact of the interpolation. The potential has no spins, so magnetic order, its heat capacity and its coupling to the lattice are left out. In S6 61% of the rms force at 600 K isn't harmonic, so its values at that temperature and above are rough. For O in S6 48% of the rms force isn't harmonic at 300 K, so that element's motion is rough from there. No separate long-range electric term is added to the phonons, so the splitting of longitudinal from transverse optical modes is missing at Γ and rough near it. Values above room temperature assume that the phase survives.

## Inelastic neutron scattering of polymorph S6

The phonons here are calculated in the learned interatomic potential that was used for the structure search.

A neutron that creates a phonon loses that phonon's energy, so the scattering at each momentum transfer Q maps the spectrum. For one mode of angular frequency ω and eigenvector e, the strength is |Σ b·exp(−Q·U·Q/2)·(Q·e)/√m|²·(n + 1)·ħ/(2ω). Σ runs over the primitive cell's N atoms, b is the natural element's coherent scattering length in pymatgen's table, U the atom's mean square displacement, m its mass and n the mode's occupation. The dynamical matrix is taken at Q with the atoms' positions in its phases, so e already holds the phase factor through which the atoms interfere. S(Q, E) is the sum of the strengths in an energy bin, averaged over the directions of Q, and divided by N and by the bin's width. Modes under 0.1 THz are left out.

### Polymorph S6

The phonons are the learned potential's, from a supercell of 3484 atoms. In each of 40 shells of Q, 0.25 1/Å thick, 100 vectors were drawn at random. The table gives S(Q, E) in thousandths of fm² per meV and atom, averaged over ranges of Q in 1/Å. Empty rows are skipped. Below the optical modes the scattering comes from few of the vectors, and is the least sure. Warming fills the low modes, but its thermal factor also weakens every one-phonon line, so the warm spectrum can lie under the cold one at high energies.

| Energy (meV) | 20 K, Q 0 to 2 | 20 K, Q 2 to 4 | 20 K, Q 4 to 6 | 20 K, Q 6 to 8 | 20 K, Q 8 to 10 | 300 K, Q 2 to 10 |
| --- | --- | --- | --- | --- | --- | --- |
| 0.0 to 2.6 | 4.2 | 15.0 | 69.6 | 119.2 | 142.4 | 395.3 |
| 2.6 to 5.2 | 11.3 | 60.7 | 174.7 | 350.5 | 398.7 | 624.8 |
| 5.2 to 7.8 | 17.8 | 78.4 | 232.2 | 446.4 | 528.5 | 538.5 |
| 7.8 to 10.4 | 16.8 | 76.3 | 212.1 | 388.6 | 464.1 | 344.2 |
| 10.4 to 13.0 | 11.1 | 53.3 | 148.6 | 276.0 | 335.2 | 205.8 |
| 13.0 to 15.6 | 10.4 | 46.6 | 125.7 | 231.1 | 281.6 | 149.8 |
| 15.6 to 18.2 | 9.8 | 44.7 | 111.0 | 209.7 | 263.9 | 124.6 |
| 18.2 to 20.8 | 7.8 | 36.4 | 91.1 | 165.8 | 221.5 | 94.5 |
| 20.8 to 23.4 | 7.4 | 34.5 | 86.4 | 158.7 | 197.2 | 82.4 |
| 23.4 to 26.0 | 5.7 | 24.6 | 64.4 | 112.4 | 152.1 | 58.9 |
| 26.0 to 28.6 | 4.3 | 17.0 | 44.6 | 82.6 | 108.5 | 40.6 |
| 28.6 to 31.2 | 3.9 | 14.8 | 41.2 | 76.3 | 94.9 | 35.6 |
| 31.2 to 33.8 | 1.6 | 5.6 | 17.6 | 32.8 | 42.2 | 15.4 |
| 33.8 to 36.4 | 0.5 | 2.8 | 6.3 | 11.6 | 13.4 | 4.9 |
| 36.4 to 39.0 | 0.6 | 3.8 | 11.0 | 20.9 | 25.8 | 9.1 |
| 39.0 to 41.6 | 0.7 | 5.2 | 14.7 | 27.2 | 35.5 | 11.4 |
| 41.6 to 44.2 | 0.5 | 2.4 | 7.8 | 14.3 | 18.1 | 6.0 |
| 44.2 to 46.8 | 1.7 | 7.7 | 24.0 | 42.4 | 58.7 | 17.8 |
| 46.8 to 49.3 | 0.8 | 3.5 | 10.4 | 21.1 | 25.2 | 8.2 |
| 49.3 to 51.9 | 0.1 | 0.3 | 0.9 | 1.4 | 1.6 | 0.6 |
| 85.7 to 88.3 | 0.1 | 0.7 | 3.6 | 5.4 | 6.7 | 1.7 |
| 88.3 to 90.9 | 0.9 | 4.6 | 23.9 | 35.5 | 44.6 | 11.6 |
| 90.9 to 93.5 | 0.9 | 4.3 | 22.1 | 33.9 | 42.3 | 11.6 |
| 93.5 to 96.1 | 1.0 | 5.5 | 26.4 | 41.2 | 51.3 | 13.3 |
| 96.1 to 98.7 | 1.0 | 10.3 | 37.7 | 58.2 | 82.8 | 21.3 |
| 98.7 to 101.3 | 1.1 | 15.7 | 48.2 | 82.4 | 116.1 | 30.5 |
| 124.7 to 127.3 | 0.5 | 2.4 | 5.9 | 11.0 | 14.2 | 4.0 |
| 127.3 to 129.9 | 1.1 | 5.1 | 13.3 | 23.9 | 31.9 | 8.6 |
| 129.9 to 132.5 | 0.7 | 2.9 | 7.9 | 14.8 | 19.0 | 5.0 |
| 132.5 to 135.1 | 0.2 | 0.7 | 2.2 | 3.6 | 4.8 | 1.3 |
| 158.4 to 161.0 | 0.6 | 6.3 | 10.9 | 19.6 | 33.2 | 8.4 |
| 161.0 to 163.6 | 0.5 | 5.7 | 9.9 | 17.4 | 29.7 | 7.8 |
| 163.6 to 166.2 | 0.2 | 2.7 | 4.8 | 8.6 | 14.4 | 3.8 |
| 166.2 to 168.8 | 0.2 | 2.0 | 3.6 | 6.9 | 11.3 | 2.9 |
| 168.8 to 171.4 | 0.3 | 3.6 | 5.4 | 9.8 | 17.9 | 4.5 |
| 171.4 to 174.0 | 0.1 | 1.5 | 2.7 | 5.1 | 9.1 | 2.3 |
| 192.2 to 194.8 | 0.1 | 1.7 | 2.9 | 4.5 | 9.6 | 2.0 |
| 194.8 to 197.4 | 0.6 | 9.0 | 13.0 | 21.8 | 42.7 | 9.2 |
| 197.4 to 200.0 | 0.5 | 6.2 | 9.8 | 15.9 | 32.0 | 6.7 |
| 200.0 to 202.6 | 0.3 | 4.4 | 6.5 | 11.0 | 23.4 | 4.9 |

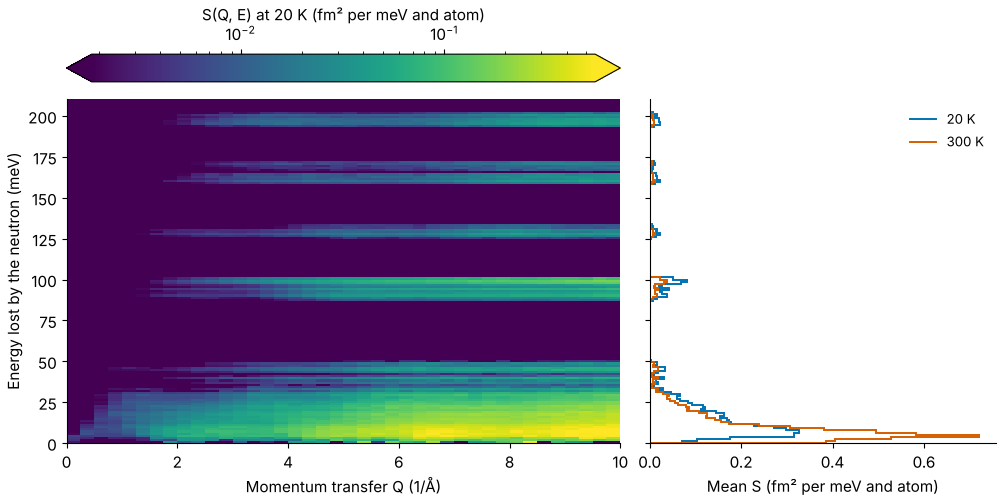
The coherent one-phonon scattering by a powder of S6 at 20 K (left, on a logarithmic scale), and its mean over Q from 2 to 10 1/Å at two temperatures (right). The speckle comes from sampling 100 vectors in each shell of Q.

These are the peaks of the mean spectrum at 20 K. A peak is a bin, 1.30 meV wide, that stands over three combined standard errors above the dip between it and any higher one. The search starts after the first bin that lies wholly above 0.1 THz, and at most the ten highest are listed.

| Energy (meV) | THz | S (fm² per meV and atom) | Standard error of S over ten batches of directions |
| --- | --- | --- | --- |
| 7.1 | 1.73 | 0.3271 | ±0.0036 |
| 21.4 | 5.18 | 0.1211 | ±0.0019 |
| 29.2 | 7.07 | 0.0661 | ±0.0008 |
| 33.1 | 8.01 | 0.0280 | ±0.0013 |
| 39.6 | 9.58 | 0.0321 | ±0.0009 |
| 46.1 | 11.15 | 0.0333 | ±0.0006 |
| 90.3 | 21.82 | 0.0382 | ±0.0003 |
| 94.1 | 22.77 | 0.0423 | ±0.0003 |
| 99.3 | 24.02 | 0.0808 | ±0.0008 |
| 160.4 | 38.78 | 0.0232 | ±0.0003 |

### Limits

As a test, six supercells were drawn from the harmonic phonons' own distribution of displacements, with zero-point motion. This is the rms force that the harmonic constants miss in them, as a share of the whole, at the first of 100, 300 and 600 K where it passes 40%. The test's supercell is smaller than the phonons', and has harmonic constants of its own. A large share need not shift an element's mean frequency much.

| T (K) | All atoms of S6 | N | O | Mn | Sn |
| --- | --- | --- | --- | --- | --- |
| 300 | 40% | 28% | 48% | 32% | 26% |
| 600 | 61% | 41% | 70% | 47% | 34% |

The bars cover the sampling alone. Incoherent scattering, absorption, scattering by several phonons and the modes' widths are left out, as is which Q and E an instrument can reach. With the force constants interpolated between the supercell's own wave vectors, S6 has imaginary modes down to 0.14i THz, which are left out of any sum that meets them. At q = (−1/20, 1/10, −1/10) in the conventional cell's reciprocal axes, interpolation gives 0.14i THz, and a supercell that holds that wave vector gives 0.29 THz. So that mode is an artefact of the interpolation. In S6 61% of the rms force at 600 K isn't harmonic, so its values at that temperature and above are rough. For O in S6 48% of the rms force isn't harmonic at 300 K, so that element's motion is rough from there. No separate long-range electric term is added to the phonons, so the splitting of longitudinal from transverse optical modes is missing at Γ and rough near it. The potential has no spins, and magnetic scattering is left out.

## Powder patterns and thermal motion of polymorph S6

DFT here is VASP in r²SCAN+rVV10.

The phonons here are calculated in the learned interatomic potential that was used for the structure search.

A powder pattern is how a laboratory would recognise the phase. The lines' places follow from the cell by Bragg's law, λ = 2d sin θ, and their strengths from the structure factor F = Σ f·exp(−2π² g·U·g)·exp(2πi g·r), summed over the atoms. Here g is the reciprocal vector of length 1/d, r an atom's place, U its tensor of mean square displacements, and f its scattering strength. For X-rays f starts at the atomic number and falls with sin θ/λ, and for neutrons it's a fixed length, which doesn't grow with the atomic number. Both come from standard tables for neutral, natural atoms. The wavelength is set to λ = 1.5406 Å (copper Kα₁) throughout.

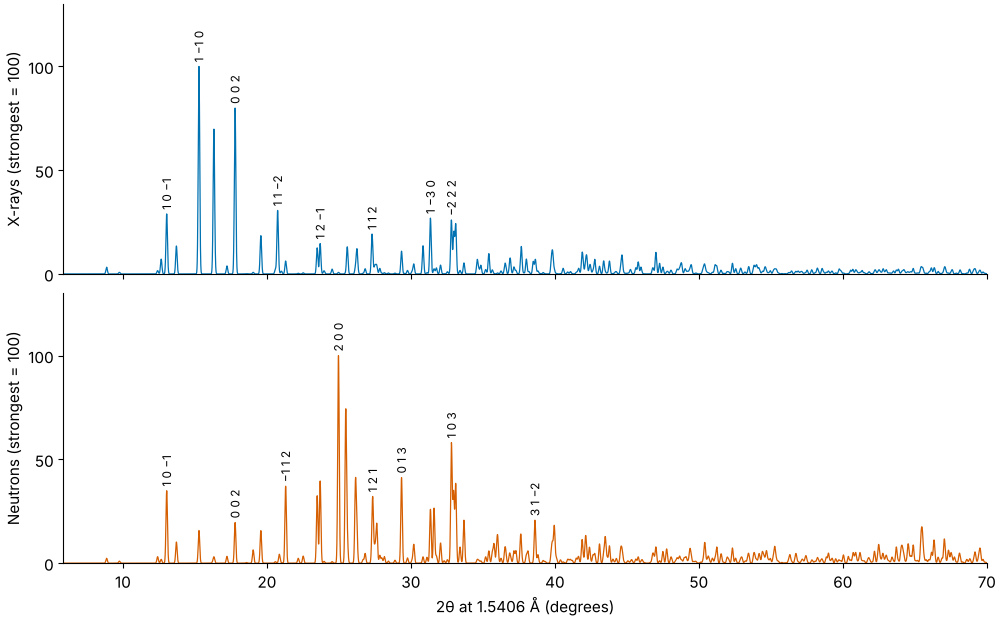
The calculated powder pattern of S6, for X-rays (top) and neutrons (bottom). Lines are given a full width of 0.12°, and some strong peaks are labelled, in the conventional cell of S6, by the reflection that adds the most at their top.

### Polymorph S6

DFT's static cell, in P1, has a = 7.347, b = 9.040 and c = 10.295 Å, with α = 93.7°, β = 107.3° and γ = 92.9°. The thermal strain comes from the learned potential's phonons in twelve strained cells. To first order it is the elastic compliance times Σ E·γ/V, where E is a mode's energy with its zero-point part, γ its Grüneisen tensor and V the volume. At 300 K that gives 1.31%, 0.65% and 1.17% along a, b and c. The cell then has a = 7.443, b = 9.100 and c = 10.415 Å, with α = 93.6°, β = 106.3° and γ = 92.7°, which is 3.7% larger in volume. The fractional coordinates are left as DFT's.

#### Thermal motion

An atom of mass m has U = Σ E·e·e*/(m·ω²), averaged over the mesh's wave vectors and summed over the branches, where E is a mode's energy with its zero-point part and e the atom's part of its eigenvector. These come from the learned potential's harmonic phonons, on a mesh of 8×6×6. A finite mesh misses a little of the longest waves' motion. At 300 K the distinct sites have the following, in Å², with B = 8π²U for the mean.

| Element and Wyckoff letter | x | y | z | Least U | Middle | Greatest | Mean U | B |
| --- | --- | --- | --- | --- | --- | --- | --- | --- |
| N a | 0.3097 | 0.9275 | 0.7383 | 0.0131 | 0.0179 | 0.0249 | 0.0186 | 1.47 |
| N a | 0.6219 | 0.2793 | 0.8985 | 0.0117 | 0.0145 | 0.0255 | 0.0172 | 1.36 |
| N a | 0.2399 | 0.2388 | 0.0484 | 0.0108 | 0.0192 | 0.0294 | 0.0198 | 1.56 |
| N a | 0.7032 | 0.2863 | 0.5827 | 0.0110 | 0.0199 | 0.0291 | 0.0200 | 1.58 |
| N a | 0.2107 | 0.5419 | 0.7913 | 0.0139 | 0.0211 | 0.0294 | 0.0215 | 1.69 |
| N a | 0.2197 | 0.2237 | 0.4764 | 0.0105 | 0.0182 | 0.0223 | 0.0170 | 1.34 |
| N a | 0.7505 | 0.4539 | 0.1999 | 0.0135 | 0.0169 | 0.0196 | 0.0167 | 1.32 |
| N a | 0.2456 | 0.6966 | 0.4218 | 0.0108 | 0.0213 | 0.0243 | 0.0188 | 1.49 |
| N a | 0.7461 | 0.7313 | 0.5264 | 0.0106 | 0.0195 | 0.0239 | 0.0180 | 1.42 |
| N a | 0.2634 | 0.7974 | 0.1056 | 0.0118 | 0.0181 | 0.0236 | 0.0178 | 1.41 |
| N a | 0.7528 | 0.0322 | 0.3295 | 0.0143 | 0.0172 | 0.0198 | 0.0171 | 1.35 |
| N a | 0.7806 | 0.7658 | 0.0065 | 0.0102 | 0.0189 | 0.0246 | 0.0179 | 1.41 |
| O a | 0.2174 | 0.3589 | 0.1055 | 0.0103 | 0.0352 | 0.0467 | 0.0307 | 2.43 |
| O a | 0.1298 | 0.1776 | 0.9461 | 0.0197 | 0.0300 | 0.0712 | 0.0403 | 3.18 |
| O a | 0.1772 | 0.8645 | 0.6498 | 0.0153 | 0.0321 | 0.0890 | 0.0455 | 3.59 |
| O a | 0.1563 | 0.8962 | 0.0817 | 0.0196 | 0.0222 | 0.0600 | 0.0339 | 2.68 |
| O a | 0.6673 | 0.1699 | 0.6319 | 0.0105 | 0.0224 | 0.0523 | 0.0284 | 2.24 |
| O a | 0.2949 | 0.1397 | 0.4105 | 0.0105 | 0.0304 | 0.0401 | 0.0270 | 2.13 |
| O a | 0.0673 | 0.4796 | 0.8125 | 0.0144 | 0.0325 | 0.0368 | 0.0279 | 2.20 |
| O a | 0.2200 | 0.5321 | 0.6657 | 0.0151 | 0.0189 | 0.0281 | 0.0207 | 1.64 |
| O a | 0.2961 | 0.9405 | 0.8624 | 0.0132 | 0.0184 | 0.0309 | 0.0208 | 1.64 |
| O a | 0.8763 | 0.2970 | 0.5700 | 0.0115 | 0.0205 | 0.0451 | 0.0257 | 2.03 |
| O a | 0.4585 | 0.9822 | 0.7204 | 0.0127 | 0.0234 | 0.0268 | 0.0210 | 1.66 |
| O a | 0.7020 | 0.1754 | 0.9753 | 0.0125 | 0.0198 | 0.0323 | 0.0216 | 1.70 |
| O a | 0.1247 | 0.3263 | 0.4050 | 0.0105 | 0.0181 | 0.0367 | 0.0218 | 1.72 |
| O a | 0.2806 | 0.8241 | 0.3914 | 0.0111 | 0.0220 | 0.0410 | 0.0247 | 1.95 |
| O a | 0.4497 | 0.2790 | 0.8572 | 0.0184 | 0.0238 | 0.0388 | 0.0270 | 2.13 |
| O a | 0.4018 | 0.1817 | 0.1129 | 0.0102 | 0.0237 | 0.0295 | 0.0211 | 1.67 |
| O a | 0.2287 | 0.2160 | 0.5946 | 0.0158 | 0.0257 | 0.0438 | 0.0285 | 2.25 |
| O a | 0.3417 | 0.6087 | 0.8777 | 0.0164 | 0.0467 | 0.0820 | 0.0483 | 3.82 |
| O a | 0.6950 | 0.8241 | 0.6009 | 0.0106 | 0.0304 | 0.0527 | 0.0312 | 2.47 |
| O a | 0.7032 | 0.7284 | 0.4036 | 0.0186 | 0.0244 | 0.0374 | 0.0268 | 2.12 |
| O a | 0.6057 | 0.4699 | 0.1116 | 0.0161 | 0.0290 | 0.0447 | 0.0299 | 2.36 |
| O a | 0.5940 | 0.3815 | 0.5487 | 0.0198 | 0.0296 | 0.0809 | 0.0435 | 3.43 |
| O a | 0.2197 | 0.6685 | 0.1260 | 0.0120 | 0.0253 | 0.0341 | 0.0238 | 1.88 |
| O a | 0.8376 | 0.6803 | 0.9293 | 0.0106 | 0.0286 | 0.0457 | 0.0283 | 2.24 |
| O a | 0.8958 | 0.0154 | 0.4194 | 0.0159 | 0.0301 | 0.0536 | 0.0332 | 2.62 |
| O a | 0.7668 | 0.0562 | 0.2082 | 0.0137 | 0.0174 | 0.0304 | 0.0205 | 1.62 |
| O a | 0.7398 | 0.4328 | 0.3229 | 0.0141 | 0.0162 | 0.0321 | 0.0208 | 1.64 |
| O a | 0.4452 | 0.8233 | 0.1136 | 0.0124 | 0.0208 | 0.0284 | 0.0205 | 1.62 |
| O a | 0.9131 | 0.4525 | 0.1845 | 0.0135 | 0.0193 | 0.0335 | 0.0221 | 1.74 |
| O a | 0.3629 | 0.6087 | 0.4633 | 0.0183 | 0.0243 | 0.0983 | 0.0470 | 3.71 |
| O a | 0.8064 | 0.7535 | 0.1265 | 0.0160 | 0.0261 | 0.0401 | 0.0274 | 2.16 |
| O a | 0.7337 | 0.3726 | 0.8735 | 0.0119 | 0.0193 | 0.0452 | 0.0255 | 2.01 |
| O a | 0.0635 | 0.6627 | 0.4046 | 0.0113 | 0.0197 | 0.0300 | 0.0203 | 1.61 |
| O a | 0.8530 | 0.6325 | 0.5936 | 0.0106 | 0.0210 | 0.0287 | 0.0201 | 1.59 |
| O a | 0.6897 | 0.8747 | 0.9453 | 0.0102 | 0.0191 | 0.0387 | 0.0227 | 1.79 |
| O a | 0.5885 | 0.0323 | 0.3422 | 0.0132 | 0.0213 | 0.0411 | 0.0252 | 1.99 |
| Mn a | 0.9962 | 0.4969 | 0.0052 | 0.0128 | 0.0137 | 0.0183 | 0.0149 | 1.18 |
| Mn a | 0.4936 | 0.9833 | 0.5167 | 0.0117 | 0.0138 | 0.0189 | 0.0148 | 1.17 |
| Sn a | 0.5292 | 0.0134 | 0.0328 | 0.0102 | 0.0118 | 0.0164 | 0.0128 | 1.01 |
| Sn a | 0.9817 | 0.4786 | 0.4935 | 0.0099 | 0.0107 | 0.0163 | 0.0123 | 0.97 |

| T (K) | Mean U of N | Mean U of O | Mean U of Mn | Mean U of Sn |
| --- | --- | --- | --- | --- |
| 0 | 0.0035 | 0.0055 | 0.0025 | 0.0015 |
| 100 | 0.0072 | 0.0108 | 0.0055 | 0.0044 |
| 200 | 0.0127 | 0.0191 | 0.0101 | 0.0085 |
| 300 | 0.0184 | 0.0279 | 0.0149 | 0.0125 |
| 400 | 0.0241 | 0.0368 | 0.0197 | 0.0167 |
| 600 | 0.0357 | 0.0547 | 0.0294 | 0.0249 |
| 900 | 0.0532 | 0.0817 | 0.0439 | 0.0374 |

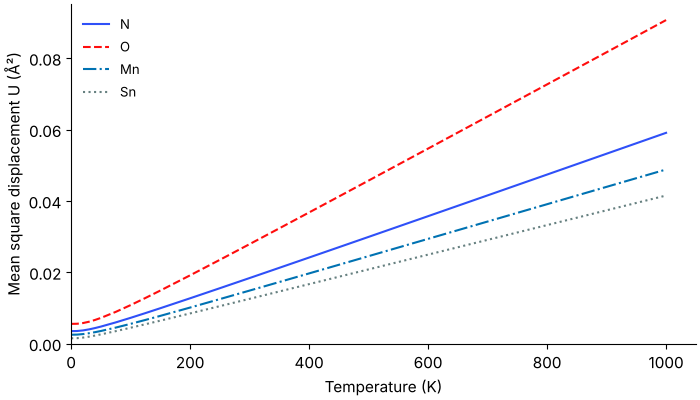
The harmonic mean square displacement along one direction in S6, averaged over directions and over each element's atoms. What remains at 0 K is zero-point motion.

#### The strongest X-ray line, worked through

For 1 −1 0, d = 5.7932 Å, so 2θ = 15.28° and sin θ/λ = 0.0863 per Å. Each element's sum is over its atoms in the calculated cell of 52, and holds their phases and thermal factors.

| Element | f (electrons) | Sum, real part | Imaginary part |
| --- | --- | --- | --- |
| N | 6.38 | −1.010 | 1.169 |
| O | 7.43 | −3.221 | 1.363 |
| Mn | 23.12 | −1.981 | −0.060 |
| Sn | 47.15 | −1.982 | −0.117 |

Adding f times each sum gives |F| = 169.9 electrons. The line's strength is |F|² times the number of equivalent reflections, 2, times the Lorentz and polarisation factor (1 + cos²2θ)/(sin²θ·cos θ) = 110.2. Neutrons have the same form without the factor 1 + cos²2θ.

#### Lines

From 2θ = 3.1° to 70°, 315 distinct reflections reach 1% of the strongest for X-rays or for neutrons. These are the 150 strongest. Reflections that overlap are listed apart.

| h k l | d (Å) | 2θ (°) | Equivalents | X-ray F (electrons) | X-ray strength (strongest = 100) | Neutron F (fm) | Neutron strength (strongest = 100) |
| --- | --- | --- | --- | --- | --- | --- | --- |
| 0 0 1 | 9.9627 | 8.87 | 2 | 17.7 | 3.3 | 8.5 | 2.6 |
| 1 0 0 | 7.1263 | 12.41 | 2 | 17.5 | 1.6 | 13.7 | 3.5 |
| 0 1 −1 | 6.9871 | 12.66 | 2 | 37.5 | 7.1 | 10.7 | 2.0 |
| 1 0 −1 | 6.7832 | 13.04 | 2 | 77.8 | 28.9 | 48.2 | 38.8 |
| 0 1 1 | 6.4513 | 13.72 | 2 | 55.8 | 13.5 | 27.3 | 11.3 |
| 1 −1 0 | 5.7932 | 15.28 | 2 | 169.9 | 100.0 | 37.8 | 17.5 |
| 1 1 0 | 5.4274 | 16.32 | 2 | 151.0 | 69.1 | 17.0 | 3.1 |
| 1 0 1 | 5.1435 | 17.23 | 2 | 37.8 | 3.9 | 19.4 | 3.6 |
| 0 0 2 | 4.9814 | 17.79 | 2 | 177.5 | 79.9 | 49.0 | 21.8 |
| 1 −1 1 | 4.6558 | 19.05 | 2 | 18.7 | 0.8 | 29.9 | 7.1 |
| 0 2 0 | 4.5304 | 19.58 | 2 | 93.5 | 18.2 | 47.8 | 17.2 |
| 1 1 −2 | 4.2781 | 20.75 | 2 | 128.6 | 30.5 | 4.1 | 0.1 |
| 0 2 −1 | 4.2542 | 20.86 | 2 | 12.9 | 0.3 | 26.8 | 4.8 |
| −1 1 2 | 4.1676 | 21.30 | 2 | 59.8 | 6.3 | 80.4 | 41.2 |
| 1 −2 0 | 3.9448 | 22.52 | 2 | 18.8 | 0.5 | 25.7 | 3.8 |
| −1 2 1 | 3.7838 | 23.49 | 2 | 93.9 | 12.6 | 82.7 | 36.1 |
| 1 2 −1 | 3.7512 | 23.70 | 2 | 102.2 | 14.6 | 92.1 | 44.0 |
| 2 0 0 | 3.5631 | 24.97 | 2 | 19.5 | 0.5 | 145.9 | 100.0 |
| 1 −2 1 | 3.5618 | 24.98 | 2 | 14.9 | 0.3 | 49.2 | 11.3 |
| 0 2 −2 | 3.4935 | 25.48 | 2 | 19.7 | 0.5 | 133.7 | 80.8 |
| −2 1 1 | 3.4800 | 25.58 | 2 | 60.2 | 4.3 | 42.3 | 8.0 |
| 1 −1 2 | 3.4791 | 25.58 | 2 | 85.5 | 8.7 | 36.6 | 6.0 |
| 1 0 −3 | 3.4047 | 26.15 | 2 | 51.5 | 3.0 | 98.5 | 41.7 |
| 2 −1 0 | 3.3943 | 26.23 | 2 | 25.0 | 0.7 | 46.9 | 9.4 |
| 2 0 −2 | 3.3916 | 26.26 | 2 | 97.6 | 10.8 | 42.7 | 7.8 |
| 0 0 3 | 3.3209 | 26.82 | 2 | 48.2 | 2.5 | 35.6 | 5.2 |
| 1 1 2 | 3.2641 | 27.30 | 2 | 129.9 | 17.5 | 44.0 | 7.7 |
| 1 2 1 | 3.2579 | 27.35 | 2 | 51.5 | 2.7 | 88.3 | 30.7 |
| 2 1 0 | 3.2428 | 27.48 | 2 | 53.0 | 2.9 | 41.5 | 6.7 |
| −1 2 2 | 3.2345 | 27.55 | 2 | 48.0 | 2.4 | 33.1 | 4.3 |
| 0 2 2 | 3.2256 | 27.63 | 2 | 58.4 | 3.5 | 71.5 | 19.8 |
| 0 1 −3 | 3.2019 | 27.84 | 2 | 51.9 | 2.7 | 33.0 | 4.2 |
| 2 1 −2 | 3.1667 | 28.16 | 2 | 25.4 | 0.6 | 30.7 | 3.5 |
| 0 1 3 | 3.0405 | 29.35 | 2 | 110.9 | 11.0 | 115.2 | 45.8 |
| 0 3 −1 | 2.9568 | 30.20 | 2 | 75.2 | 4.7 | 55.3 | 10.0 |
| 2 −2 0 | 2.8966 | 30.84 | 2 | 130.2 | 13.6 | 32.7 | 3.4 |
| 2 0 −3 | 2.8719 | 31.12 | 2 | 27.2 | 0.6 | 31.9 | 3.2 |
| 1 −3 0 | 2.8503 | 31.36 | 2 | 182.6 | 25.8 | 94.7 | 27.3 |
| 0 3 1 | 2.8283 | 31.61 | 2 | 56.9 | 2.5 | 99.0 | 29.4 |
| 2 2 −1 | 2.8143 | 31.77 | 2 | 62.2 | 2.9 | 36.0 | 3.9 |
| 1 2 −3 | 2.7895 | 32.06 | 2 | 76.1 | 4.3 | 60.3 | 10.6 |
| −2 2 2 | 2.7273 | 32.81 | 2 | 157.7 | 17.4 | 66.4 | 12.3 |
| 1 0 3 | 2.7271 | 32.81 | 2 | 107.1 | 8.0 | 123.1 | 42.4 |
| −2 1 3 | 2.7258 | 32.83 | 2 | 26.1 | 0.5 | 58.1 | 9.4 |
| 1 3 0 | 2.7162 | 32.95 | 2 | 32.0 | 0.7 | 87.7 | 21.4 |
| 2 2 0 | 2.7137 | 32.98 | 2 | 159.9 | 17.7 | 68.8 | 13.1 |
| 1 −3 1 | 2.7128 | 32.99 | 2 | 39.7 | 1.1 | 38.2 | 4.0 |
| 2 2 −2 | 2.7030 | 33.12 | 2 | 185.3 | 23.6 | 123.3 | 41.8 |
| 0 3 −2 | 2.6794 | 33.42 | 2 | 30.1 | 0.6 | 45.6 | 5.6 |
| −1 2 3 | 2.6587 | 33.68 | 2 | 85.9 | 4.9 | 90.7 | 21.9 |
| 1 3 −2 | 2.5894 | 34.61 | 2 | 101.8 | 6.5 | 27.0 | 1.9 |
| 2 0 2 | 2.5718 | 34.86 | 2 | 82.4 | 4.2 | 21.9 | 1.2 |
| 1 1 3 | 2.5479 | 35.19 | 2 | 59.4 | 2.1 | 37.1 | 3.4 |
| 1 1 −4 | 2.5324 | 35.42 | 2 | 122.1 | 8.8 | 50.1 | 6.1 |
| −1 3 2 | 2.5161 | 35.65 | 2 | 57.8 | 2.0 | 48.3 | 5.6 |
| 1 3 1 | 2.5081 | 35.77 | 2 | 16.3 | 0.2 | 65.2 | 10.2 |
| 0 3 2 | 2.4957 | 35.96 | 2 | 11.4 | 0.1 | 52.1 | 6.4 |
| 0 0 4 | 2.4907 | 36.03 | 2 | 27.9 | 0.4 | 73.1 | 12.6 |
| 2 2 1 | 2.4583 | 36.52 | 2 | 73.7 | 3.0 | 49.4 | 5.6 |
| −1 1 4 | 2.4548 | 36.58 | 2 | 72.8 | 2.9 | 41.0 | 3.9 |
| 1 −2 3 | 2.4368 | 36.86 | 2 | 64.8 | 2.3 | 46.1 | 4.8 |
| 1 −3 2 | 2.4338 | 36.90 | 2 | 104.6 | 5.9 | 17.7 | 0.7 |
| 2 1 2 | 2.4177 | 37.16 | 2 | 77.3 | 3.2 | 51.2 | 5.8 |
| −2 2 3 | 2.4092 | 37.29 | 2 | 56.1 | 1.7 | 54.4 | 6.5 |
| −2 3 1 | 2.3887 | 37.63 | 2 | 75.7 | 3.0 | 79.4 | 13.7 |
| 2 0 −4 | 2.3857 | 37.68 | 2 | 145.8 | 11.0 | 34.0 | 2.5 |
| −3 1 2 | 2.3648 | 38.02 | 2 | 118.7 | 7.2 | 43.7 | 4.1 |
| 3 1 −1 | 2.3581 | 38.13 | 2 | 20.6 | 0.2 | 53.5 | 6.1 |
| 3 −1 0 | 2.3365 | 38.50 | 2 | 109.8 | 6.0 | 9.0 | 0.2 |
| 3 1 −2 | 2.3301 | 38.61 | 2 | 9.7 | 0.0 | 94.1 | 18.4 |
| 2 −2 2 | 2.3279 | 38.65 | 2 | 108.3 | 5.7 | 44.8 | 4.2 |
| 1 3 −3 | 2.3176 | 38.83 | 2 | 53.6 | 1.4 | 46.9 | 4.5 |
| 0 4 0 | 2.2652 | 39.76 | 2 | 113.7 | 5.9 | 46.5 | 4.3 |
| 3 0 −3 | 2.2611 | 39.84 | 2 | 56.7 | 1.5 | 62.3 | 7.6 |
| 3 1 0 | 2.2609 | 39.84 | 2 | 85.7 | 3.4 | 20.6 | 0.8 |
| 0 2 −4 | 2.2602 | 39.85 | 2 | 102.2 | 4.8 | 18.6 | 0.7 |
| 2 −3 1 | 2.2544 | 39.96 | 2 | 65.5 | 2.0 | 100.2 | 19.6 |
| 2 2 2 | 2.1551 | 41.88 | 2 | 125.4 | 6.4 | 68.4 | 8.4 |
| 1 −1 4 | 2.1515 | 41.96 | 2 | 100.2 | 4.1 | 31.3 | 1.7 |
| 1 4 −1 | 2.1426 | 42.14 | 2 | 78.8 | 2.5 | 79.7 | 11.3 |
| 2 2 −4 | 2.1390 | 42.21 | 2 | 136.7 | 7.5 | 42.2 | 3.2 |
| 2 −1 3 | 2.1303 | 42.40 | 2 | 72.2 | 2.1 | 64.3 | 7.3 |
| 0 4 −2 | 2.1271 | 42.46 | 2 | 92.4 | 3.4 | 8.1 | 0.1 |
| 1 4 0 | 2.1182 | 42.65 | 2 | 62.1 | 1.5 | 49.0 | 4.2 |
| 0 2 4 | 2.1124 | 42.77 | 2 | 132.8 | 6.9 | 53.4 | 4.9 |
| 2 3 −3 | 2.0971 | 43.10 | 2 | 98.5 | 3.7 | 77.6 | 10.3 |
| −2 2 4 | 2.0838 | 43.39 | 2 | 128.2 | 6.2 | 52.6 | 4.7 |
| 1 0 −5 | 2.0788 | 43.50 | 2 | 44.2 | 0.7 | 88.7 | 13.2 |
| −2 3 3 | 2.0657 | 43.79 | 2 | 88.5 | 2.9 | 68.8 | 7.9 |
| 1 1 4 | 2.0656 | 43.79 | 2 | 94.7 | 3.3 | 28.6 | 1.4 |
| −3 2 3 | 2.0307 | 44.58 | 2 | 89.4 | 2.8 | 62.1 | 6.2 |
| 1 3 −4 | 2.0271 | 44.67 | 2 | 150.5 | 8.0 | 55.5 | 4.9 |
| −3 1 4 | 1.9800 | 45.79 | 2 | 128.6 | 5.5 | 45.2 | 3.1 |
| 2 −4 0 | 1.9724 | 45.98 | 2 | 98.4 | 3.2 | 20.0 | 0.6 |
| 3 0 2 | 1.9399 | 46.79 | 2 | 84.7 | 2.3 | 52.8 | 4.1 |
| 3 −1 2 | 1.9312 | 47.02 | 2 | 125.8 | 5.0 | 61.3 | 5.5 |
| 3 −3 0 | 1.9311 | 47.02 | 2 | 102.4 | 3.3 | 22.3 | 0.7 |
| −3 3 2 | 1.9213 | 47.27 | 2 | 128.3 | 5.1 | 29.5 | 1.3 |
| −1 3 4 | 1.9124 | 47.50 | 2 | 102.6 | 3.2 | 64.5 | 6.0 |
| 2 −4 1 | 1.9031 | 47.75 | 2 | 36.4 | 0.4 | 46.6 | 3.1 |
| 3 3 −1 | 1.8693 | 48.67 | 2 | 80.8 | 1.9 | 49.1 | 3.3 |
| 3 1 2 | 1.8645 | 48.81 | 2 | 116.1 | 3.9 | 34.4 | 1.6 |
| −1 4 3 | 1.8439 | 49.39 | 2 | 56.9 | 0.9 | 62.1 | 5.2 |
| 1 −3 4 | 1.8407 | 49.48 | 2 | 112.4 | 3.5 | 40.2 | 2.2 |
| 3 3 0 | 1.8091 | 50.40 | 2 | 106.7 | 3.1 | 54.9 | 3.9 |
| 0 5 −1 | 1.8085 | 50.42 | 2 | 53.4 | 0.8 | 72.4 | 6.8 |
| 1 −5 0 | 1.7851 | 51.13 | 2 | 123.5 | 4.0 | 44.8 | 2.6 |
| 4 0 0 | 1.7816 | 51.24 | 2 | 97.4 | 2.5 | 57.2 | 4.2 |
| 2 −4 2 | 1.7809 | 51.26 | 2 | 68.0 | 1.2 | 59.5 | 4.5 |
| 0 4 −4 | 1.7468 | 52.33 | 2 | 124.7 | 3.8 | 77.3 | 7.3 |
| 1 5 −2 | 1.7122 | 53.47 | 2 | 107.6 | 2.7 | 56.4 | 3.8 |
| 3 3 1 | 1.7025 | 53.80 | 2 | 80.1 | 1.5 | 54.0 | 3.4 |
| 2 3 −5 | 1.7005 | 53.87 | 2 | 56.3 | 0.7 | 51.4 | 3.1 |
| 4 2 −2 | 1.6919 | 54.17 | 2 | 64.4 | 0.9 | 58.9 | 4.0 |
| −1 5 2 | 1.6765 | 54.70 | 2 | 62.0 | 0.9 | 69.1 | 5.5 |
| −3 2 5 | 1.6607 | 55.27 | 2 | 60.6 | 0.8 | 64.2 | 4.6 |
| 2 2 4 | 1.6321 | 56.33 | 2 | 20.2 | 0.1 | 60.6 | 4.0 |
| 2 2 −6 | 1.6204 | 56.77 | 2 | 51.3 | 0.5 | 53.5 | 3.1 |
| 2 5 −1 | 1.6029 | 57.44 | 2 | 12.4 | 0.0 | 55.8 | 3.3 |
| 1 5 2 | 1.5643 | 59.00 | 2 | 86.5 | 1.4 | 71.9 | 5.3 |
| 0 5 3 | 1.5398 | 60.03 | 2 | 31.9 | 0.2 | 58.5 | 3.4 |
| 0 2 6 | 1.5202 | 60.89 | 2 | 97.0 | 1.7 | 71.6 | 5.0 |
| 4 −3 1 | 1.5133 | 61.20 | 2 | 65.7 | 0.7 | 70.8 | 4.8 |
| 4 3 0 | 1.4914 | 62.20 | 2 | 77.8 | 1.0 | 81.7 | 6.3 |
| 1 −6 1 | 1.4854 | 62.47 | 2 | 68.9 | 0.8 | 85.7 | 6.8 |
| 1 0 −7 | 1.4790 | 62.77 | 2 | 46.4 | 0.4 | 65.8 | 4.0 |
| 2 5 −4 | 1.4656 | 63.41 | 2 | 34.7 | 0.2 | 58.2 | 3.1 |
| −1 3 6 | 1.4595 | 63.71 | 2 | 106.7 | 1.8 | 91.2 | 7.5 |
| 1 6 −2 | 1.4531 | 64.03 | 2 | 23.8 | 0.1 | 73.5 | 4.9 |
| 2 −5 3 | 1.4512 | 64.12 | 2 | 78.7 | 1.0 | 85.3 | 6.5 |
| 1 5 3 | 1.4495 | 64.20 | 2 | 78.5 | 1.0 | 66.6 | 4.0 |
| −2 1 7 | 1.4428 | 64.54 | 2 | 61.5 | 0.6 | 97.9 | 8.5 |
| 5 1 −1 | 1.4389 | 64.73 | 2 | 70.1 | 0.8 | 62.3 | 3.4 |
| 4 0 −6 | 1.4360 | 64.88 | 2 | 113.2 | 2.0 | 68.9 | 4.2 |
| 1 2 −7 | 1.4356 | 64.90 | 2 | 57.1 | 0.5 | 75.7 | 5.1 |
| 4 2 2 | 1.4256 | 65.41 | 2 | 25.7 | 0.1 | 60.3 | 3.2 |
| 2 −6 0 | 1.4251 | 65.44 | 2 | 118.4 | 2.1 | 86.2 | 6.5 |
| 5 0 −4 | 1.4245 | 65.47 | 2 | 39.5 | 0.2 | 59.4 | 3.1 |
| 3 4 −5 | 1.4243 | 65.48 | 2 | 52.3 | 0.4 | 62.1 | 3.4 |
| 0 1 −7 | 1.4236 | 65.52 | 2 | 29.9 | 0.1 | 64.6 | 3.6 |
| −5 2 1 | 1.4232 | 65.54 | 2 | 62.8 | 0.6 | 86.7 | 6.5 |
| 1 −3 6 | 1.4113 | 66.16 | 2 | 99.8 | 1.5 | 69.3 | 4.1 |
| 0 3 6 | 1.4083 | 66.32 | 2 | 90.4 | 1.2 | 95.9 | 7.9 |
| 4 4 −1 | 1.3948 | 67.05 | 2 | 101.4 | 1.5 | 110.1 | 10.2 |
| −3 3 6 | 1.3892 | 67.35 | 2 | 34.1 | 0.2 | 71.5 | 4.3 |
| 5 −2 0 | 1.3864 | 67.50 | 2 | 57.9 | 0.5 | 74.8 | 4.7 |
| 4 −2 3 | 1.3820 | 67.75 | 2 | 7.4 | 0.0 | 62.9 | 3.3 |
| 5 2 −1 | 1.3760 | 68.08 | 2 | 35.9 | 0.2 | 63.3 | 3.3 |
| 4 4 −4 | 1.3515 | 69.50 | 2 | 86.0 | 1.0 | 66.1 | 3.5 |
| 1 6 2 | 1.3505 | 69.55 | 2 | 89.1 | 1.0 | 82.0 | 5.4 |

### Limits

As a test, six supercells were drawn from the harmonic phonons' own distribution of displacements, with zero-point motion. This is the rms force that the harmonic constants miss in them, as a share of the whole, at the first of 100, 300 and 600 K where it passes 40%. The test's supercell is smaller than the phonons', and has harmonic constants of its own. A large share need not shift an element's mean frequency much.

| T (K) | All atoms of S6 | N | O | Mn | Sn |
| --- | --- | --- | --- | --- | --- |
| 300 | 40% | 28% | 48% | 32% | 26% |
| 600 | 61% | 41% | 70% | 47% | 34% |

Texture, absorption, anomalous scattering and diffuse scattering are left out. The neutron pattern is the nuclei's alone, with no magnetic lines. With the force constants interpolated between the supercell's own wave vectors, S6 has imaginary modes down to 0.14i THz, which are left out of any sum that meets them. At q = (−1/20, 1/10, −1/10) in the conventional cell's reciprocal axes, interpolation gives 0.14i THz, and a supercell that holds that wave vector gives 0.29 THz. So that mode is an artefact of the interpolation. In S6 61% of the rms force at 600 K isn't harmonic, so its values at that temperature and above are rough. For O in S6 48% of the rms force isn't harmonic at 300 K, so that element's motion is rough from there. No separate long-range electric term is added to the phonons, so the splitting of longitudinal from transverse optical modes is missing at Γ and rough near it. Fluorescence from Mn would raise the background at this wavelength (copper Kα₁).

## Local structure and the atoms' vibrations of polymorph S6

The phonons here are calculated in the learned interatomic potential that was used for the structure search.

Total scattering and X-ray absorption fine structure see distances between atoms, blurred by vibration. Neighbours tend to move together, so the blur is less than their separate motions would give. For two atoms joined by the unit vector d, the mean square relative displacement is σ² = d·U₁·d + d·U₂·d − 2⟨(d·u₁)(d·u₂)⟩, where U is an atom's own mean square displacement and the last term is summed over all the phonons with their phases.

### Polymorph S6

The phonons are the learned potential's, from a supercell of 3484 atoms and a mesh of 8×6×6 wave vectors. Distances are those of its static structure, with no thermal expansion.

#### Near contacts

Each row is a set of contacts that symmetry makes equal, in the first shell of its two elements. Two elements are listed if their shortest distance is within 1.25 times the larger of their nearest-neighbour distances. A shell ends at the widest gap in their distances that begins within 1.35 times the shortest. σ² is in Å². The last column is the share of the two atoms' separate motion at 300 K that their moving together removes.

| Pair | Length (Å) | In the primitive cell | σ² at 20 K | σ² at 100 K | σ² at 200 K | σ² at 300 K | σ² at 450 K | σ² at 600 K | Correlation |
| --- | --- | --- | --- | --- | --- | --- | --- | --- | --- |
| N–O | 1.198 | 1 | 0.0015 | 0.0015 | 0.0015 | 0.0015 | 0.0015 | 0.0016 | 96% |
| N–O | 1.199 | 1 | 0.0015 | 0.0015 | 0.0015 | 0.0015 | 0.0015 | 0.0016 | 96% |
| N–O | 1.200 | 1 | 0.0015 | 0.0015 | 0.0015 | 0.0015 | 0.0015 | 0.0016 | 97% |
| N–O | 1.201 | 1 | 0.0015 | 0.0015 | 0.0015 | 0.0015 | 0.0015 | 0.0016 | 97% |
| N–O | 1.201 | 1 | 0.0015 | 0.0015 | 0.0015 | 0.0015 | 0.0015 | 0.0016 | 97% |
| N–O | 1.203 | 1 | 0.0015 | 0.0015 | 0.0015 | 0.0015 | 0.0015 | 0.0016 | 97% |
| N–O | 1.204 | 1 | 0.0015 | 0.0015 | 0.0015 | 0.0015 | 0.0015 | 0.0016 | 96% |
| N–O | 1.204 | 1 | 0.0015 | 0.0015 | 0.0015 | 0.0015 | 0.0015 | 0.0016 | 97% |
| N–O | 1.204 | 1 | 0.0015 | 0.0015 | 0.0015 | 0.0015 | 0.0015 | 0.0016 | 97% |
| N–O | 1.205 | 1 | 0.0015 | 0.0015 | 0.0015 | 0.0015 | 0.0015 | 0.0016 | 97% |
| N–O | 1.207 | 1 | 0.0015 | 0.0015 | 0.0015 | 0.0015 | 0.0015 | 0.0016 | 97% |
| N–O | 1.207 | 1 | 0.0015 | 0.0015 | 0.0015 | 0.0015 | 0.0015 | 0.0016 | 97% |
| N–O | 1.236 | 1 | 0.0016 | 0.0016 | 0.0016 | 0.0017 | 0.0017 | 0.0018 | 94% |
| N–O | 1.237 | 1 | 0.0016 | 0.0016 | 0.0017 | 0.0017 | 0.0017 | 0.0019 | 94% |
| N–O | 1.238 | 1 | 0.0016 | 0.0016 | 0.0016 | 0.0017 | 0.0017 | 0.0018 | 94% |
| N–O | 1.241 | 1 | 0.0016 | 0.0016 | 0.0017 | 0.0017 | 0.0017 | 0.0018 | 96% |
| N–O | 1.242 | 1 | 0.0016 | 0.0016 | 0.0017 | 0.0017 | 0.0017 | 0.0018 | 95% |
| N–O | 1.242 | 1 | 0.0016 | 0.0017 | 0.0017 | 0.0017 | 0.0017 | 0.0018 | 94% |
| N–O | 1.243 | 1 | 0.0017 | 0.0017 | 0.0017 | 0.0017 | 0.0018 | 0.0019 | 94% |
| N–O | 1.243 | 1 | 0.0017 | 0.0017 | 0.0017 | 0.0017 | 0.0017 | 0.0019 | 95% |
| N–O | 1.245 | 1 | 0.0017 | 0.0017 | 0.0017 | 0.0017 | 0.0018 | 0.0019 | 94% |
| N–O | 1.247 | 1 | 0.0017 | 0.0017 | 0.0017 | 0.0017 | 0.0018 | 0.0019 | 95% |
| N–O | 1.248 | 1 | 0.0017 | 0.0017 | 0.0017 | 0.0017 | 0.0018 | 0.0019 | 97% |
| N–O | 1.248 | 1 | 0.0017 | 0.0017 | 0.0017 | 0.0017 | 0.0018 | 0.0019 | 96% |
| N–O | 1.306 | 1 | 0.0020 | 0.0020 | 0.0020 | 0.0021 | 0.0022 | 0.0024 | 92% |
| N–O | 1.307 | 1 | 0.0020 | 0.0020 | 0.0020 | 0.0021 | 0.0022 | 0.0024 | 92% |
| N–O | 1.309 | 1 | 0.0020 | 0.0020 | 0.0020 | 0.0021 | 0.0022 | 0.0024 | 94% |
| N–O | 1.309 | 1 | 0.0020 | 0.0020 | 0.0020 | 0.0021 | 0.0022 | 0.0024 | 93% |
| N–O | 1.311 | 1 | 0.0020 | 0.0020 | 0.0021 | 0.0021 | 0.0023 | 0.0025 | 93% |
| N–O | 1.312 | 1 | 0.0020 | 0.0020 | 0.0021 | 0.0021 | 0.0022 | 0.0024 | 94% |
| N–O | 1.312 | 1 | 0.0020 | 0.0020 | 0.0020 | 0.0021 | 0.0022 | 0.0025 | 95% |
| N–O | 1.312 | 1 | 0.0020 | 0.0020 | 0.0021 | 0.0021 | 0.0022 | 0.0025 | 93% |
| N–O | 1.315 | 1 | 0.0020 | 0.0020 | 0.0021 | 0.0021 | 0.0023 | 0.0025 | 93% |
| N–O | 1.316 | 1 | 0.0020 | 0.0021 | 0.0021 | 0.0021 | 0.0023 | 0.0025 | 92% |
| N–O | 1.319 | 1 | 0.0021 | 0.0021 | 0.0021 | 0.0022 | 0.0023 | 0.0026 | 94% |
| N–O | 1.322 | 1 | 0.0021 | 0.0021 | 0.0021 | 0.0022 | 0.0023 | 0.0026 | 93% |
| Mn–O | 2.149 | 1 | 0.0034 | 0.0037 | 0.0047 | 0.0061 | 0.0084 | 0.0108 | 77% |
| Mn–O | 2.157 | 1 | 0.0039 | 0.0042 | 0.0054 | 0.0069 | 0.0096 | 0.0124 | 77% |
| Mn–O | 2.158 | 1 | 0.0038 | 0.0041 | 0.0052 | 0.0067 | 0.0093 | 0.0120 | 79% |
| Mn–O | 2.166 | 1 | 0.0036 | 0.0040 | 0.0051 | 0.0067 | 0.0092 | 0.0119 | 79% |
| Mn–O | 2.167 | 1 | 0.0036 | 0.0040 | 0.0051 | 0.0067 | 0.0092 | 0.0119 | 77% |
| Mn–O | 2.174 | 1 | 0.0037 | 0.0040 | 0.0052 | 0.0068 | 0.0094 | 0.0122 | 75% |
| Mn–O | 2.180 | 1 | 0.0037 | 0.0041 | 0.0054 | 0.0070 | 0.0098 | 0.0127 | 74% |
| Mn–O | 2.210 | 1 | 0.0040 | 0.0044 | 0.0059 | 0.0078 | 0.0109 | 0.0141 | 72% |
| Mn–O | 2.211 | 1 | 0.0040 | 0.0045 | 0.0061 | 0.0081 | 0.0114 | 0.0149 | 75% |
| Mn–O | 2.212 | 1 | 0.0040 | 0.0045 | 0.0061 | 0.0081 | 0.0114 | 0.0148 | 71% |
| Mn–O | 2.222 | 1 | 0.0045 | 0.0052 | 0.0073 | 0.0100 | 0.0142 | 0.0185 | 74% |
| Mn–O | 2.254 | 1 | 0.0048 | 0.0059 | 0.0086 | 0.0119 | 0.0170 | 0.0223 | 66% |
| Sn–O | 2.051 | 1 | 0.0022 | 0.0022 | 0.0025 | 0.0030 | 0.0038 | 0.0048 | 87% |
| Sn–O | 2.054 | 1 | 0.0022 | 0.0023 | 0.0025 | 0.0030 | 0.0039 | 0.0048 | 86% |
| Sn–O | 2.063 | 1 | 0.0023 | 0.0023 | 0.0026 | 0.0031 | 0.0040 | 0.0050 | 86% |
| Sn–O | 2.068 | 1 | 0.0023 | 0.0024 | 0.0027 | 0.0032 | 0.0042 | 0.0053 | 90% |
| Sn–O | 2.070 | 1 | 0.0023 | 0.0024 | 0.0027 | 0.0032 | 0.0042 | 0.0052 | 90% |
| Sn–O | 2.071 | 1 | 0.0023 | 0.0024 | 0.0027 | 0.0032 | 0.0042 | 0.0052 | 85% |
| Sn–O | 2.072 | 1 | 0.0023 | 0.0024 | 0.0027 | 0.0033 | 0.0042 | 0.0053 | 90% |
| Sn–O | 2.072 | 1 | 0.0023 | 0.0024 | 0.0027 | 0.0032 | 0.0042 | 0.0052 | 86% |
| Sn–O | 2.074 | 1 | 0.0024 | 0.0024 | 0.0027 | 0.0033 | 0.0042 | 0.0053 | 86% |
| Sn–O | 2.074 | 1 | 0.0023 | 0.0024 | 0.0027 | 0.0032 | 0.0042 | 0.0053 | 86% |
| Sn–O | 2.078 | 1 | 0.0024 | 0.0024 | 0.0028 | 0.0033 | 0.0043 | 0.0054 | 90% |
| Sn–O | 2.090 | 1 | 0.0024 | 0.0025 | 0.0029 | 0.0035 | 0.0045 | 0.0057 | 86% |

Where a shell is narrow, a measurement sees its thermal σ² and the static variance of its lengths added together. By kind, and split at any gap of over 0.2 Å, these are:

| Pair | Contacts in the primitive cell | Mean length (Å) | Static variance (Å²) | Thermal σ² at 20 K (Å²) | At 300 K | Range of lengths (Å) | Range of σ² at 300 K |
| --- | --- | --- | --- | --- | --- | --- | --- |
| N–O | 36 | 1.253 | 0.0021 | 0.0017 | 0.0018 | 1.198 to 1.322 | 0.0015 to 0.0022 |
| Mn–O | 12 | 2.188 | 0.0010 | 0.0039 | 0.0077 | 2.149 to 2.254 | 0.0061 to 0.0119 |
| Sn–O | 12 | 2.070 | 0.0001 | 0.0023 | 0.0032 | 2.051 to 2.090 | 0.0030 to 0.0035 |

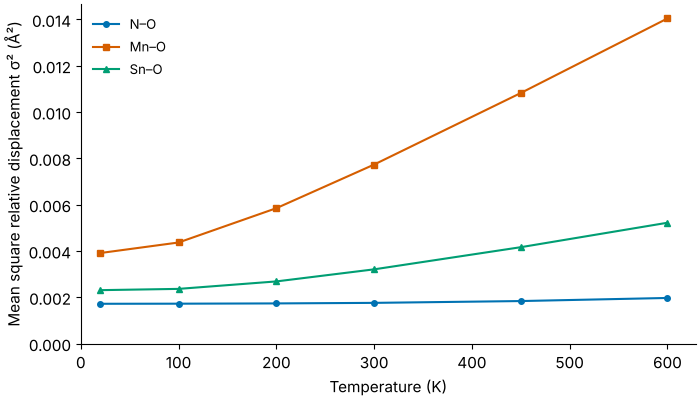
The mean σ² of each kind of near contact in S6. A stiff bond has a small value that rises slowly.

#### Pair distribution

Every pair within 13.5 Å adds a Gaussian of variance σ² at its distance. With ρᵢⱼ(r) the pairs of two elements per Å and per atom, each counted from both of its atoms, ρ the atoms per Å³ and w an element's weight, G(r) = Σ wᵢ·wⱼ·ρᵢⱼ(r)/(⟨w⟩²·r) − 4πr·ρ. Here ρ = 1/12.631. For X-rays w is taken as the atomic number, and for neutrons it is the natural element's scattering length in pymatgen's table. That length is negative for Mn, whose pairs with the other elements give negative peaks. At 300 K, in 1/Å²:

| r (Å) | X-rays | neutrons |
| --- | --- | --- |
| 1.20 | 2.31 | 7.51 |
| 1.30 | 1.16 | 4.81 |
| 1.40 | −1.13 | −0.74 |
| 1.50 | −1.49 | −1.49 |
| 1.60 | −1.59 | −1.59 |
| 1.70 | −1.69 | −1.69 |
| 1.80 | −1.79 | −1.79 |
| 1.90 | −1.80 | −1.87 |
| 2.00 | 1.33 | −1.31 |
| 2.10 | 5.81 | 0.66 |
| 2.20 | 2.53 | 0.78 |
| 2.30 | −1.37 | −2.30 |
| 2.40 | −2.17 | −2.32 |
| 2.50 | −2.20 | −2.10 |
| 2.60 | −1.90 | −1.60 |
| 2.70 | −1.42 | −0.86 |
| 2.80 | −0.72 | −0.07 |
| 2.90 | 1.57 | 0.94 |
| 3.00 | 4.22 | 1.62 |
| 3.10 | 2.64 | 0.70 |
| 3.20 | 1.00 | 0.26 |
| 3.30 | −0.27 | 0.09 |
| 3.40 | −1.06 | −0.03 |
| 3.50 | −1.43 | −0.06 |
| 3.60 | −1.59 | −0.03 |
| 3.70 | −1.62 | 0.06 |
| 3.80 | −1.59 | 0.26 |
| 3.90 | −1.42 | 0.56 |
| 4.00 | −0.12 | 1.13 |
| 4.10 | 1.62 | 1.54 |
| 4.20 | 0.18 | 0.64 |
| 4.30 | −0.54 | −0.01 |
| 4.40 | −0.73 | −0.16 |
| 4.50 | −0.76 | −0.15 |
| 4.60 | −0.68 | −0.06 |
| 4.70 | −0.59 | 0.12 |
| 4.80 | −0.54 | 0.36 |
| 4.90 | −0.48 | 0.66 |
| 5.00 | −0.44 | 0.60 |
| 5.10 | −0.53 | −0.02 |
| 5.20 | −0.69 | −0.57 |
| 5.30 | −0.83 | −0.80 |
| 5.40 | −0.80 | −0.83 |
| 5.50 | −0.53 | −0.76 |
| 5.60 | −0.10 | −0.66 |
| 5.70 | 0.32 | −0.50 |
| 5.80 | 0.80 | −0.25 |
| 5.90 | 1.57 | 0.13 |
| 6.00 | 1.90 | 0.41 |
| 6.10 | 1.35 | 0.38 |
| 6.20 | 0.81 | 0.13 |
| 6.30 | 0.65 | −0.11 |
| 6.40 | 0.65 | −0.28 |
| 6.50 | 0.65 | −0.48 |
| 6.60 | 0.55 | −0.66 |
| 6.70 | 0.34 | −0.76 |
| 6.80 | 0.05 | −0.71 |
| 6.90 | −0.16 | −0.42 |
| 7.00 | −0.17 | 0.02 |
| 7.10 | 0.05 | 0.32 |
| 7.20 | 0.49 | 0.53 |
| 7.30 | 0.97 | 0.76 |
| 7.40 | 1.08 | 0.84 |
| 7.50 | 0.69 | 0.67 |
| 7.60 | 0.09 | 0.39 |
| 7.70 | −0.41 | 0.13 |
| 7.80 | −0.67 | −0.08 |
| 7.90 | −0.78 | −0.20 |
| 8.00 | −0.87 | −0.17 |

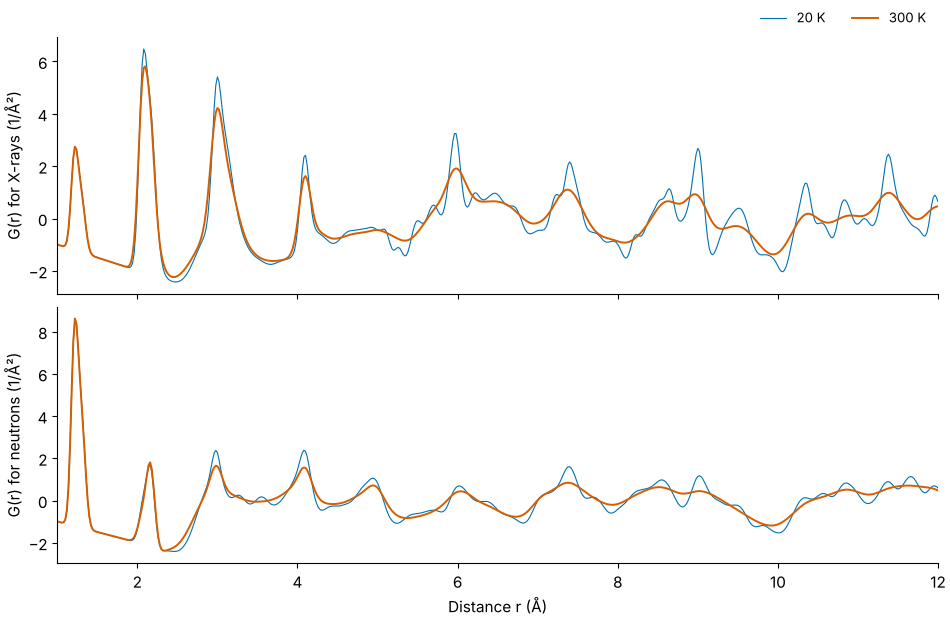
The reduced pair distribution function of S6 at 20 and 300 K, weighted for X-rays and for neutrons. The peaks' widths come from harmonic vibration alone, with no instrument's blur.

#### Kinetic energies and isotopes

An atom's kinetic energy K is half of its share of every mode's energy, and its mean force constant is its mass times its mean square angular frequency. K exceeds the classical 3kT/2 by an amount that, when hot, goes as the force constant over the mass, so among one element's sites the stiffest draws the heavy isotopes most. Modes too soft to count elsewhere are given their classical energy here. For a nominal isotope one unit heavier than the element's mean mass m, whether or not it has one, ln β = (K/kT − 3/2)/(m + 1), to first order in the mass. For the first site below at 300 K that is (95.471/25.852 − 1.5)/(14.01 + 1) = 146.13×10⁻³. Between two phases at equilibrium the difference of their 1000 ln β is the vibrational part of the fractionation, per thousand. In the heaviest elements the nucleus's size matters more.

| Element | Atoms | Nearest neighbour (Å) | K at 20 K (meV) | K at 300 K | K at 600 K | Force constant (N/m) | 1000 ln β at 300 K | At 600 K |
| --- | --- | --- | --- | --- | --- | --- | --- | --- |
| N | 1 | 1.204 | 88.248 | 95.471 | 115.068 | 973 | 146.13 | 48.35 |
| N | 1 | 1.207 | 88.285 | 95.410 | 114.982 | 970 | 145.97 | 48.23 |
| N | 1 | 1.200 | 87.316 | 94.702 | 114.463 | 955 | 144.15 | 47.56 |
| N | 1 | 1.201 | 88.020 | 95.253 | 114.848 | 966 | 145.57 | 48.06 |
| N | 1 | 1.201 | 87.563 | 94.886 | 114.581 | 958 | 144.62 | 47.72 |
| N | 1 | 1.204 | 88.177 | 95.398 | 114.997 | 971 | 145.94 | 48.25 |
| N | 1 | 1.198 | 88.053 | 95.169 | 114.817 | 966 | 145.35 | 48.02 |
| N | 1 | 1.203 | 88.175 | 95.379 | 114.936 | 968 | 145.89 | 48.17 |
| N | 1 | 1.205 | 88.286 | 95.521 | 115.054 | 971 | 146.26 | 48.33 |
| N | 1 | 1.207 | 87.590 | 94.869 | 114.546 | 957 | 144.58 | 47.67 |
| N | 1 | 1.199 | 88.089 | 95.254 | 114.882 | 967 | 145.57 | 48.11 |
| N | 1 | 1.204 | 88.479 | 95.676 | 115.174 | 974 | 146.66 | 48.48 |
| O | 1 | 1.242 | 45.668 | 62.169 | 91.990 | 407 | 53.23 | 16.42 |
| O | 1 | 1.200 | 44.950 | 63.327 | 93.331 | 460 | 55.86 | 17.95 |
| O | 1 | 1.204 | 44.712 | 63.169 | 93.175 | 454 | 55.50 | 17.77 |
| O | 1 | 1.207 | 45.082 | 63.130 | 93.104 | 451 | 55.41 | 17.69 |
| O | 1 | 1.243 | 46.518 | 61.889 | 91.744 | 399 | 52.59 | 16.14 |
| O | 1 | 1.238 | 46.283 | 62.274 | 92.067 | 410 | 53.47 | 16.51 |
| O | 1 | 1.248 | 44.934 | 61.439 | 91.457 | 390 | 51.56 | 15.82 |
| O | 1 | 1.311 | 46.522 | 60.531 | 90.329 | 348 | 49.50 | 14.53 |
| O | 1 | 1.307 | 46.872 | 60.953 | 90.632 | 357 | 50.46 | 14.88 |
| O | 1 | 1.312 | 46.498 | 60.922 | 90.592 | 356 | 50.39 | 14.83 |
| O | 1 | 1.241 | 46.828 | 62.529 | 92.209 | 413 | 54.05 | 16.67 |
| O | 1 | 1.312 | 45.939 | 60.563 | 90.371 | 349 | 49.57 | 14.58 |
| O | 1 | 1.316 | 45.906 | 60.394 | 90.241 | 345 | 49.19 | 14.43 |
| O | 1 | 1.245 | 46.164 | 61.753 | 91.644 | 396 | 52.28 | 16.03 |
| O | 1 | 1.207 | 46.095 | 63.317 | 93.199 | 453 | 55.84 | 17.80 |
| O | 1 | 1.322 | 45.692 | 60.020 | 89.976 | 338 | 48.34 | 14.13 |
| O | 1 | 1.204 | 46.106 | 63.560 | 93.416 | 461 | 56.39 | 18.04 |
| O | 1 | 1.201 | 44.860 | 63.333 | 93.313 | 459 | 55.88 | 17.93 |
| O | 1 | 1.242 | 45.754 | 62.048 | 91.888 | 404 | 52.95 | 16.31 |
| O | 1 | 1.205 | 46.342 | 63.482 | 93.319 | 457 | 56.22 | 17.93 |
| O | 1 | 1.198 | 46.517 | 63.756 | 93.589 | 468 | 56.84 | 18.24 |
| O | 1 | 1.201 | 45.123 | 63.458 | 93.391 | 461 | 56.16 | 18.02 |
| O | 1 | 1.237 | 45.427 | 61.502 | 91.591 | 397 | 51.71 | 15.97 |
| O | 1 | 1.243 | 46.211 | 62.236 | 91.988 | 406 | 53.38 | 16.42 |
| O | 1 | 1.199 | 45.933 | 63.536 | 93.448 | 463 | 56.34 | 18.08 |
| O | 1 | 1.312 | 46.541 | 60.645 | 90.409 | 350 | 49.76 | 14.62 |
| O | 1 | 1.315 | 46.394 | 60.421 | 90.236 | 345 | 49.25 | 14.43 |
| O | 1 | 1.319 | 46.347 | 60.354 | 90.160 | 342 | 49.10 | 14.34 |
| O | 1 | 1.247 | 46.151 | 62.024 | 91.826 | 401 | 52.90 | 16.24 |
| O | 1 | 1.203 | 45.385 | 63.543 | 93.426 | 462 | 56.35 | 18.06 |
| O | 1 | 1.204 | 46.336 | 63.515 | 93.354 | 459 | 56.29 | 17.97 |
| O | 1 | 1.236 | 46.178 | 61.955 | 91.889 | 405 | 52.74 | 16.31 |
| O | 1 | 1.309 | 46.912 | 60.938 | 90.589 | 356 | 50.42 | 14.83 |
| O | 1 | 1.309 | 46.870 | 60.851 | 90.537 | 354 | 50.23 | 14.77 |
| O | 1 | 1.306 | 46.203 | 60.834 | 90.589 | 356 | 50.19 | 14.83 |
| O | 1 | 1.248 | 45.654 | 61.890 | 91.756 | 399 | 52.59 | 16.16 |
| Mn | 1 | 2.149 | 16.141 | 41.557 | 78.994 | 127 | 1.92 | 0.50 |
| Mn | 1 | 2.157 | 16.822 | 41.792 | 79.116 | 138 | 2.08 | 0.54 |
| Sn | 1 | 2.051 | 17.516 | 42.666 | 79.604 | 394 | 1.26 | 0.33 |
| Sn | 1 | 2.054 | 17.713 | 42.753 | 79.652 | 404 | 1.28 | 0.34 |

### Limits

As a test, six supercells were drawn from the harmonic phonons' own distribution of displacements, with zero-point motion. This is the rms force that the harmonic constants miss in them, as a share of the whole, at the first of 100, 300 and 600 K where it passes 40%. The test's supercell is smaller than the phonons', and has harmonic constants of its own. A large share need not shift an element's mean frequency much.

| T (K) | All atoms of S6 | N | O | Mn | Sn |
| --- | --- | --- | --- | --- | --- |
| 300 | 40% | 28% | 48% | 32% | 26% |
| 600 | 61% | 41% | 70% | 47% | 34% |

The motion is harmonic, so the peaks are symmetric. These values have no error bar of their own. With the force constants interpolated between the supercell's own wave vectors, S6 has imaginary modes down to 0.14i THz, which are left out of any sum that meets them. At q = (−1/20, 1/10, −1/10) in the conventional cell's reciprocal axes, interpolation gives 0.14i THz, and a supercell that holds that wave vector gives 0.29 THz. So that mode is an artefact of the interpolation. The potential has no spins, so magnetic order, its heat capacity and its coupling to the lattice are left out. In S6 61% of the rms force at 600 K isn't harmonic, so its values at that temperature and above are rough. For O in S6 48% of the rms force isn't harmonic at 300 K, so that element's motion is rough from there. No separate long-range electric term is added to the phonons, so the splitting of longitudinal from transverse optical modes is missing at Γ and rough near it.

## Optical properties of MnSnN6O18 in polymorph S6

It is one ordered structure, in space group P1.

#### Set-up

The cell has 52 atoms, and these vectors in Å, which fix the axes x, y and z and all fractional coordinates: a₁ = (7.3467, -0.0044, -0.0052); a₂ = (-0.4531, 9.0290, 0.0086); a₃ = (-3.0473, -0.8241, 9.7990). The ground state is that of r²SCAN+rVV10 in VASP, at 600 eV on a 3×2×2 mesh, with 334 valence electrons. A Hubbard U − J of 2.2 eV on the d shell of Mn is added, as calculated in VASP for this composition, chosen within the range tried to match HSE06's moment, and the structure is kept as it was relaxed, without a U and with the relaxation's own spins. The spins are in the lowest collinear order that was found for a cell of 52 atoms, with opposed sublattices.

```
       N       E                     dE             d eps       ncg     rms          rms(c)
DAV:   1     0.618946554251E+04    0.61895E+04   -0.16189E+05 13816   0.576E+03
DAV:   2     0.162158025471E+04   -0.45679E+04   -0.40282E+04 13752   0.174E+03
DAV:   3    -0.117342219123E+03   -0.17389E+04   -0.16132E+04 13776   0.727E+02
DAV:   4    -0.498603797290E+03   -0.38126E+03   -0.36087E+03 13336   0.312E+02
DAV:   5    -0.564857910792E+03   -0.66254E+02   -0.63998E+02 13824   0.185E+02
DAV:   6    -0.575535638966E+03   -0.10678E+02   -0.10255E+02 13824   0.810E+01    0.655E+01
DAV:   7    -0.428937325723E+03    0.14660E+03   -0.92233E+01 13528   0.102E+02    0.395E+01
DAV:   8    -0.425736047577E+03    0.32013E+01   -0.22587E+01 13704   0.571E+01    0.295E+01
DAV:   9    -0.423668752492E+03    0.20673E+01   -0.25472E+01 13648   0.635E+01    0.142E+01
DAV:  10    -0.424352855442E+03   -0.68410E+00   -0.41880E+00 13592   0.250E+01    0.116E+01
DAV:  11    -0.424470380805E+03   -0.11753E+00   -0.17027E+00 13448   0.236E+01    0.375E+00
DAV:  12    -0.424535058329E+03   -0.64678E-01   -0.49466E-01 13248   0.936E+00    0.286E+00
DAV:  13    -0.424548943040E+03   -0.13885E-01   -0.11074E-01 13680   0.369E+00    0.222E+00
DAV:  14    -0.424547324434E+03    0.16186E-02   -0.50127E-02 13008   0.555E+00    0.131E+00
DAV:  15    -0.424549553146E+03   -0.22287E-02   -0.18664E-02 13472   0.189E+00    0.539E-01
DAV:  16    -0.424549050862E+03    0.50228E-03   -0.47127E-03 13408   0.109E+00    0.320E-01
DAV:  17    -0.424548455356E+03    0.59551E-03   -0.23443E-03 13008   0.691E-01    0.103E-01
DAV:  18    -0.424548465520E+03   -0.10164E-04   -0.62113E-04 13568   0.307E-01    0.697E-02
DAV:  19    -0.424548573604E+03   -0.10808E-03   -0.66308E-05  7208   0.205E-01    0.378E-02
DAV:  20    -0.424548592415E+03   -0.18810E-04   -0.49715E-05  7144   0.804E-02    0.933E-03
DAV:  21    -0.424548626903E+03   -0.34488E-04   -0.14451E-05  5952   0.977E-02    0.824E-03
DAV:  22    -0.424548650688E+03   -0.23786E-04   -0.13618E-05  5872   0.531E-02    0.663E-03
DAV:  23    -0.424548660744E+03   -0.10056E-04   -0.10975E-05  5736   0.633E-02
   1 F= -.42454866E+03 E0= -.42454866E+03  d E =-.461454E-42  mag=     0.0000
```

Its density was then held while many empty bands were found on other meshes. ε₂ is the sum of the squared dipoles of all the vertical transitions at each energy, broadened by Gaussians of 0.1 eV, since tetrahedra need too much memory in so large a cell. This treats electrons and holes as independent, so it has no excitons, no local fields and no transitions that need a phonon. These are the optical run's main settings.

```
ENCUT = 600
NBANDS = 356
ISMEAR = 0
SIGMA = 0.1
ISPIN = 2
LDAU = True
LDAUL = -1 -1 2 -1
LDAUU = 0.0 0.0 2.2 0.0
METAGGA = R2SCAN
LUSE_VDW = True
BPARAM = 11.95
CPARAM = 0.0093
ICHARG = 11
LOPTICS = True
OMEGAMAX = 120
NEDOS = 12001
CSHIFT = 1e-06
```

#### Convergence

On the 2×2×1 mesh VASP's real part begins with the static tensor:

```
  frequency dependent      REAL DIELECTRIC FUNCTION (independent particle, no local field effects) density-density
     E(ev)        X           Y           Z
    0.000000    3.108487    2.948007    2.966208
```

On the 3×3×2 mesh VASP's real part begins with the static tensor:

```
  frequency dependent      REAL DIELECTRIC FUNCTION (independent particle, no local field effects) density-density
     E(ev)        X           Y           Z
    0.000000    3.107954    2.947436    2.963872
```

| Mesh | Distinct points | Bands | Complete to (eV) | Least direct gap (eV) | ε₁(0) along x | Along y | Along z | Mean |
| --- | --- | --- | --- | --- | --- | --- | --- | --- |
| 2×2×1 | 4 | 368 | 26.05 | 2.971 | 3.108 | 2.948 | 2.966 | 3.007 |
| 3×3×2 | 10 | 368 | 26 | 2.950 | 3.108 | 2.947 | 2.964 | 3.006 |

A run is complete up to its top band's lowest level, measured from the valence top. VASP rounds the number of bands up to suit its processors, so two meshes can have unlike numbers. The finer mesh is the one used from here on. As a check, the static limit was also summed directly from the dipoles at the mesh's points, as ε = 1 + (8π e²/V) Σ w r²/ΔE, where r² is the squared dipole as a mean over x, y and z, with e² = 14.400 eV Å, V = 649.90 Å³ and w each point's weight with its spins. That gives 3.006, against 3.006 from VASP. Up to 24 eV, where both runs are complete, this sum is 2.912 on the coarser mesh and 2.911 on the finer. The table shows how this sum and the oscillator strengths build up with the transitions' energy.

| Up to (eV) | ε₁(0) so far | Electrons' worth of strength |
| --- | --- | --- |
| 3 | 1.001 | 0.01 |
| 4 | 1.075 | 0.43 |
| 5 | 1.185 | 1.54 |
| 6 | 1.719 | 9.37 |
| 7 | 1.940 | 13.55 |
| 8 | 2.022 | 15.72 |
| 9 | 2.069 | 17.31 |
| 10 | 2.139 | 20.28 |
| 12 | 2.267 | 27.55 |
| 14 | 2.382 | 36.77 |
| 16 | 2.540 | 53.53 |
| 18 | 2.678 | 72.32 |
| 20 | 2.791 | 91.50 |
| 22 | 2.865 | 106.67 |
| 24 | 2.911 | 118.05 |
| 26 | 2.945 | 128.05 |
| 28 | 2.965 | 134.73 |
| 30 | 2.976 | 139.10 |
| all | 3.006 | 160.64 |

A complete set of bands would give about the cell's 334 electrons, so 173 are missing, all in transitions above 26 eV. One electron's strength at the energy ΔE adds (4π e² ħ²/mV)/ΔE² = 2.12 eV²/ΔE² to the static permittivity. So the permittivity here is too low, by at most 173 × 2.12/26² = 0.54, and by less as far as those transitions lie higher.

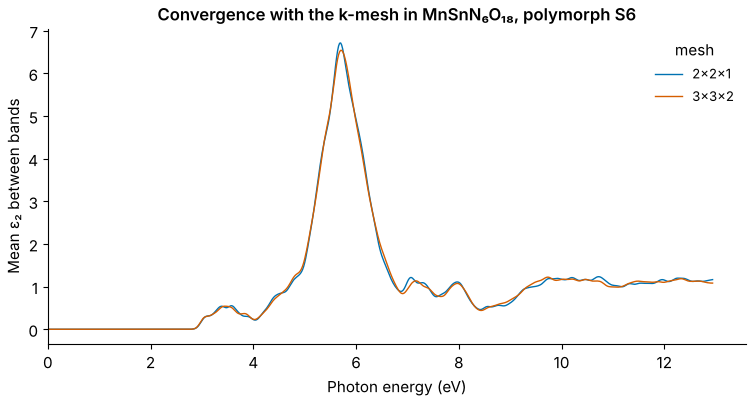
The mean ε₂ of transitions between bands on each k-mesh, as calculated, with no shift and no further smoothing.

#### The gap

The band edges were sought on the finer mesh and in a further run at the held density, at Γ and at the points where the band edges lay without a U. These are VASP's levels in eV round the gap, where the edges and the least direct gap lie.

```
 spin component 2
 k-point     2 :       0.0000    0.0000    0.0000
  band No.  band energies     occupation
    166       0.7004      1.00000
    167       0.9298      1.00000
    168       3.9011      0.00000
    169       3.9780      0.00000
 spin component 2
 k-point     1 :       0.0000    0.0000    0.5000
  band No.  band energies     occupation
    166       0.6954      1.00000
    167       0.9286      1.00000
    168       3.8790      0.00000
    169       3.9420      0.00000
```

So r²SCAN+rVV10+U has the valence top at Γ, spin 2 and the conduction bottom at (0, 0, 0.5), spin 2, and its gap is 3.8790 − 0.9298 = 2.949 eV. The least direct gap is 2.950 eV, at (0, 0, 0.5), spin 2.

A semilocal functional tends to make gaps too narrow, so the levels were calculated again in the hybrid HSE06, with no U. A gap needs fewer k-points than a spectrum does. It was run at 500 eV on a 2×2×2 mesh, with the points where the band edges lay without a U added at no weight where the mesh lacks them. r²SCAN+U was run first with the same settings and no rVV10, to give the starting orbitals and a gap to compare with.

```
 spin component 1
 k-point     1 :       0.0000    0.0000    0.0000
  band No.  band energies     occupation
    166       0.5093      1.00000
    167       0.9008      1.00000
    168       3.9158      0.00000
    169       4.0021      0.00000
 k-point     2 :       0.5000    0.0000    0.0000
  band No.  band energies     occupation
    166       0.5060      1.00000
    167       0.8797      1.00000
    168       3.9693      0.00000
    169       3.9725      0.00000
 k-point     3 :       0.0000    0.5000    0.0000
  band No.  band energies     occupation
    166       0.5266      1.00000
    167       0.8816      1.00000
    168       3.8939      0.00000
    169       3.9615      0.00000
 k-point     4 :       0.5000    0.5000    0.0000
  band No.  band energies     occupation
    166       0.5190      1.00000
    167       0.8866      1.00000
    168       3.9528      0.00000
    169       4.0316      0.00000
 k-point     5 :       0.0000    0.0000    0.5000
  band No.  band energies     occupation
    166       0.5027      1.00000
    167       0.8973      1.00000
    168       3.8956      0.00000
    169       3.9960      0.00000
 k-point     6 :       0.5000    0.0000    0.5000
  band No.  band energies     occupation
    166       0.4975      1.00000
    167       0.8734      1.00000
    168       3.9110      0.00000
    169       4.0273      0.00000
 k-point     7 :       0.0000    0.5000    0.5000
  band No.  band energies     occupation
    166       0.5197      1.00000
    167       0.8789      1.00000
    168       3.8897      0.00000
    169       3.9522      0.00000
 k-point     8 :       0.5000    0.5000    0.5000
  band No.  band energies     occupation
    166       0.5093      1.00000
    167       0.8838      1.00000
    168       3.9110      0.00000
    169       4.0746      0.00000
 k-point     9 :       0.5000    0.3333    0.3333
  band No.  band energies     occupation
    166       0.5074      1.00000
    167       0.8831      1.00000
    168       3.9222      0.00000
    169       4.0578      0.00000
 spin component 2
 k-point     1 :       0.0000    0.0000    0.0000
  band No.  band energies     occupation
    166       0.7000      1.00000
    167       0.9293      1.00000
    168       3.9140      0.00000
    169       3.9879      0.00000
 k-point     2 :       0.5000    0.0000    0.0000
  band No.  band energies     occupation
    166       0.6922      1.00000
    167       0.8452      1.00000
    168       3.9677      0.00000
    169       3.9722      0.00000
 k-point     3 :       0.0000    0.5000    0.0000
  band No.  band energies     occupation
    166       0.6817      1.00000
    167       0.8656      1.00000
    168       3.9059      0.00000
    169       4.0347      0.00000
 k-point     4 :       0.5000    0.5000    0.0000
  band No.  band energies     occupation
    166       0.6687      1.00000
    167       0.8412      1.00000
    168       3.9479      0.00000
    169       4.0148      0.00000
 k-point     5 :       0.0000    0.0000    0.5000
  band No.  band energies     occupation
    166       0.6950      1.00000
    167       0.9281      1.00000
    168       3.8915      0.00000
    169       3.9531      0.00000
 k-point     6 :       0.5000    0.0000    0.5000
  band No.  band energies     occupation
    166       0.6866      1.00000
    167       0.8423      1.00000
    168       3.9135      0.00000
    169       3.9863      0.00000
 k-point     7 :       0.0000    0.5000    0.5000
  band No.  band energies     occupation
    166       0.6750      1.00000
    167       0.8647      1.00000
    168       3.9252      0.00000
    169       3.9705      0.00000
 k-point     8 :       0.5000    0.5000    0.5000
  band No.  band energies     occupation
    166       0.6684      1.00000
    167       0.8377      1.00000
    168       3.8987      0.00000
    169       4.0708      0.00000
 k-point     9 :       0.5000    0.3333    0.3333
  band No.  band energies     occupation
    166       0.6742      1.00000
    167       0.8384      1.00000
    168       3.9078      0.00000
    169       4.0468      0.00000
```

Its gap is 3.8897 − 0.9293 = 2.960 eV, and its least direct gap among these few points 2.963 eV. The hybrid then took these settings and cycles.

```
ENCUT = 500
NBANDS = 192
ISPIN = 2
GGA = PE
LHFCALC = True
HFSCREEN = 0.20787
PRECFOCK = Fast
```

```
       N       E                     dE             d eps       ncg     rms          rms(c)
DAV:   1    -0.439368929955E+03   -0.43937E+03   -0.44376E+00 10640   0.177E+01    0.143E+00
DAV:   2    -0.439473367396E+03   -0.10444E+00   -0.73889E-01 13104   0.500E+00    0.114E+00
DAV:   3    -0.439472323939E+03    0.10435E-02   -0.58337E-02 13216   0.103E+00    0.813E-01
DAV:   4    -0.439470347491E+03    0.19764E-02   -0.92301E-03 10112   0.517E-01    0.579E-01
DAV:   5    -0.439469431585E+03    0.91591E-03   -0.22223E-03  5552   0.369E-01    0.421E-01
DAV:   6    -0.439468869413E+03    0.56217E-03   -0.65687E-04  4352   0.330E-01    0.312E-01
DAV:   7    -0.439468583813E+03    0.28560E-03   -0.67740E-04  4384   0.354E-01
   1 F= -.43946858E+03 E0= -.43946858E+03  d E =-.362886E-19  mag=     0.0000
```

These are its levels at every point that was run.

```
 spin component 1
 k-point     1 :       0.0000    0.0000    0.0000
  band No.  band energies     occupation
    166      -0.2435      1.00000
    167       0.1503      1.00000
    168       4.3162      0.00000
    169       4.4544      0.00000
 k-point     2 :       0.5000    0.0000    0.0000
  band No.  band energies     occupation
    166      -0.2481      1.00000
    167       0.1203      1.00000
    168       4.3858      0.00000
    169       4.4333      0.00000
 k-point     3 :       0.0000    0.5000    0.0000
  band No.  band energies     occupation
    166      -0.2281      1.00000
    167       0.1272      1.00000
    168       4.3274      0.00000
    169       4.4373      0.00000
 k-point     4 :       0.5000    0.5000    0.0000
  band No.  band energies     occupation
    166      -0.2363      1.00000
    167       0.1328      1.00000
    168       4.4119      0.00000
    169       4.4764      0.00000
 k-point     5 :       0.0000    0.0000    0.5000
  band No.  band energies     occupation
    166      -0.2472      1.00000
    167       0.1473      1.00000
    168       4.3175      0.00000
    169       4.4288      0.00000
 k-point     6 :       0.5000    0.0000    0.5000
  band No.  band energies     occupation
    166      -0.2540      1.00000
    167       0.1150      1.00000
    168       4.3366      0.00000
    169       4.4857      0.00000
 k-point     7 :       0.0000    0.5000    0.5000
  band No.  band energies     occupation
    166      -0.2321      1.00000
    167       0.1249      1.00000
    168       4.3536      0.00000
    169       4.3953      0.00000
 k-point     8 :       0.5000    0.5000    0.5000
  band No.  band energies     occupation
    166      -0.2433      1.00000
    167       0.1302      1.00000
    168       4.3631      0.00000
    169       4.5464      0.00000
 k-point     9 :       0.5000    0.3333    0.3333
  band No.  band energies     occupation
    166      -0.2452      1.00000
    167       0.1282      1.00000
    168       4.3703      0.00000
    169       4.5052      0.00000
 spin component 2
 k-point     1 :       0.0000    0.0000    0.0000
  band No.  band energies     occupation
    166      -0.0045      1.00000
    167       0.2169      1.00000
    168       4.3142      0.00000
    169       4.4406      0.00000
 k-point     2 :       0.5000    0.0000    0.0000
  band No.  band energies     occupation
    166       0.0054      1.00000
    167       0.1153      1.00000
    168       4.3837      0.00000
    169       4.4383      0.00000
 k-point     3 :       0.0000    0.5000    0.0000
  band No.  band energies     occupation
    166      -0.0116      1.00000
    167       0.1415      1.00000
    168       4.3364      0.00000
    169       4.5233      0.00000
 k-point     4 :       0.5000    0.5000    0.0000
  band No.  band energies     occupation
    166      -0.0020      1.00000
    167       0.1017      1.00000
    168       4.3737      0.00000
    169       4.4867      0.00000
 k-point     5 :       0.0000    0.0000    0.5000
  band No.  band energies     occupation
    166      -0.0073      1.00000
    167       0.2163      1.00000
    168       4.3198      0.00000
    169       4.3850      0.00000
 k-point     6 :       0.5000    0.0000    0.5000
  band No.  band energies     occupation
    166       0.0008      1.00000
    167       0.1144      1.00000
    168       4.3473      0.00000
    169       4.4330      0.00000
 k-point     7 :       0.0000    0.5000    0.5000
  band No.  band energies     occupation
    166      -0.0162      1.00000
    167       0.1415      1.00000
    168       4.3810      0.00000
    169       4.4130      0.00000
 k-point     8 :       0.5000    0.5000    0.5000
  band No.  band energies     occupation
    166      -0.0027      1.00000
    167       0.1003      1.00000
    168       4.3308      0.00000
    169       4.5609      0.00000
 k-point     9 :       0.5000    0.3333    0.3333
  band No.  band energies     occupation
    166       0.0001      1.00000
    167       0.1026      1.00000
    168       4.3401      0.00000
    169       4.5141      0.00000
```

The valence top lies at Γ in spin 2 and the conduction bottom at Γ in spin 2, so the gap is 4.3142 − 0.2169 = 4.097 eV. Among these points the least direct gap is 4.097 eV, at Γ. At the same settings the hybrid thus changes the gap by +1.137 eV. Those settings, with no rVV10, a lower cutoff and fewer points, take the gap from r²SCAN+rVV10+U's 2.949 to 2.960 eV, which no error bar here covers. Against the gap of the spectrum's own bands, HSE06's lies 4.0973 − 2.9492 = 1.1481 eV higher. Moving all their empty levels up by that puts their least direct gap at 2.950 + 1.148 = 4.10 eV.

These are the gaps within each spin, from the levels of those two runs.

| Spin | r²SCAN+U (eV) | HSE06 (eV) | Change |
| --- | --- | --- | --- |
| 1 | 2.988 | 4.166 | +1.178 |
| 2 | 2.962 | 4.097 | +1.135 |

For an error bar both were run again on a 2×1×1 mesh. First r²SCAN+U, then HSE06:

```
 spin component 2
 k-point     1 :       0.0000    0.0000    0.0000
  band No.  band energies     occupation
    166       0.7049      1.00000
    167       0.9348      1.00000
    168       3.9129      0.00000
    169       3.9871      0.00000
 spin component 2
 k-point     3 :       0.5000    0.3333    0.3333
  band No.  band energies     occupation
    166       0.6787      1.00000
    167       0.8449      1.00000
    168       3.9068      0.00000
    169       4.0468      0.00000
```

```
 spin component 2
 k-point     1 :       0.0000    0.0000    0.0000
  band No.  band energies     occupation
    166      -0.0046      1.00000
    167       0.2120      1.00000
    168       4.3187      0.00000
    169       4.4452      0.00000
```

Here the gaps are 3.9068 − 0.9348 = 2.972 eV and 4.3187 − 0.2120 = 4.107 eV, so the hybrid's change is +1.135 eV. HSE06's gaps on the two meshes differ by |4.0973 − 4.1067| = 0.0094 eV.

Spin–orbit coupling was left out, since without a U no p, d or f shell of arsenic or a heavier element makes up 5% of either band edge.

#### Which transitions are allowed

A transition's oscillator strength along an axis is f = ΔE |r|² / (ħ²/2m), with r the dipole between its two states, read from VASP's file WAVEDER. It is added up over degenerate levels, for one spin. ħ²/2m is 3.810 eV Å². Here and below, physical constants are CODATA's. V1 is the highest filled band and C1 the lowest empty one. Here a transition counts as allowed if f reaches 0.05 along some axis, as forbidden if it stays under 0.001, and as weak in between. These are the lowest at the points of the further run, among those from at most the 11 highest filled bands to at most the 7 lowest empty ones, with r²SCAN+rVV10+U's own energies.

At (0, 0, 0.5):

| ΔE (eV) | Spin | From | To | r² along x, y, z (Å²) | f along x | f along y | f along z | Kind |
| --- | --- | --- | --- | --- | --- | --- | --- | --- |
| 2.950 | 2 | V1 (Mn d 51% and O p 45%) | C1 (O p 47%, N p 29% and Sn s 13%) | 0.0317, 0.0498, 0.0000 | 0.0246 | 0.0386 | 0.0000 | weak |
| 2.986 | 1 | V1 (Mn d 50% and O p 46%) | C1 (O p 47%, N p 26% and Sn s 15%) | 0.0223, 0.0163, 0.0017 | 0.0175 | 0.0128 | 0.0013 | weak |
| 3.013 | 2 | V1 (Mn d 51% and O p 45%) | C2 (O p 47%, N p 30% and Sn s 11%) | 0.0002, 0.0001, 0.0019 | 0.0001 | 0.0001 | 0.0015 | weak |
| 3.088 | 1 | V1 (Mn d 50% and O p 46%) | C2 (O p 48%, N p 27% and Sn s 14%) | 0.0019, 0.0015, 0.0000 | 0.0015 | 0.0012 | 0.0000 | weak |
| 3.117 | 2 | V1 (Mn d 51% and O p 45%) | C3 (O p 51% and N p 37%) | 0.0131, 0.0457, 0.0012 | 0.0107 | 0.0374 | 0.0010 | weak |
| 3.150 | 1 | V1 (Mn d 50% and O p 46%) | C3 (O p 49% and N p 42%) | 0.0034, 0.0004, 0.0004 | 0.0029 | 0.0003 | 0.0003 | weak |
| 3.184 | 2 | V2 (Mn d 54% and O p 41%) | C1 (O p 47%, N p 29% and Sn s 13%) | 0.0022, 0.0754, 0.0010 | 0.0019 | 0.0630 | 0.0008 | allowed |
| 3.194 | 1 | V1 (Mn d 50% and O p 46%) | C4 (O p 49% and N p 40%) | 0.0000, 0.0015, 0.0010 | 0.0000 | 0.0013 | 0.0008 | weak |
| 3.206 | 2 | V1 (Mn d 51% and O p 45%) | C4 (O p 51% and N p 43%) | 0.0079, 0.0375, 0.0000 | 0.0066 | 0.0315 | 0.0000 | weak |
| 3.247 | 2 | V2 (Mn d 54% and O p 41%) | C2 (O p 47%, N p 30% and Sn s 11%) | 0.0067, 0.0010, 0.0001 | 0.0057 | 0.0008 | 0.0001 | weak |
| 3.254 | 2 | V1 (Mn d 51% and O p 45%) | C5 (O p 49% and N p 43%) | 0.0001, 0.0004, 0.0008 | 0.0001 | 0.0004 | 0.0007 | forbidden |
| 3.274 | 1 | V1 (Mn d 50% and O p 46%) | C5 (O p 51% and N p 43%) | 0.0000, 0.0010, 0.0002 | 0.0000 | 0.0009 | 0.0001 | forbidden |

At Γ:

| ΔE (eV) | Spin | From | To | r² along x, y, z (Å²) | f along x | f along y | f along z | Kind |
| --- | --- | --- | --- | --- | --- | --- | --- | --- |
| 2.971 | 2 | V1 (Mn d 51% and O p 45%) | C1 (O p 46%, N p 22% and Sn s 19%) | 0.0098, 0.0210, 0.0000 | 0.0076 | 0.0163 | 0.0000 | weak |
| 3.001 | 1 | V1 (Mn d 50% and O p 46%) | C1 (O p 46%, N p 21% and Sn s 20%) | 0.0065, 0.0129, 0.0003 | 0.0051 | 0.0101 | 0.0003 | weak |
| 3.048 | 2 | V1 (Mn d 51% and O p 45%) | C2 (O p 49% and N p 32%) | 0.0189, 0.0327, 0.0004 | 0.0152 | 0.0262 | 0.0003 | weak |
| 3.092 | 1 | V1 (Mn d 50% and O p 46%) | C2 (O p 49% and N p 32%) | 0.0006, 0.0023, 0.0005 | 0.0005 | 0.0019 | 0.0004 | weak |
| 3.134 | 2 | V1 (Mn d 51% and O p 45%) | C3 (O p 50% and N p 41%) | 0.0127, 0.0542, 0.0002 | 0.0105 | 0.0446 | 0.0001 | weak |
| 3.191 | 1 | V1 (Mn d 50% and O p 46%) | C3 (O p 49% and N p 40%) | 0.0003, 0.0003, 0.0052 | 0.0002 | 0.0002 | 0.0044 | weak |
| 3.195 | 2 | V1 (Mn d 51% and O p 45%) | C4 (O p 50% and N p 40%) | 0.0104, 0.0278, 0.0031 | 0.0088 | 0.0233 | 0.0026 | weak |
| 3.201 | 2 | V2 (Mn d 53% and O p 42%) | C1 (O p 46%, N p 22% and Sn s 19%) | 0.0086, 0.0288, 0.0009 | 0.0072 | 0.0242 | 0.0007 | weak |
| 3.232 | 1 | V1 (Mn d 50% and O p 46%) | C4 (O p 51% and N p 40%) | 0.0046, 0.0017, 0.0005 | 0.0039 | 0.0014 | 0.0005 | weak |
| 3.235 | 2 | V1 (Mn d 51% and O p 45%) | C5 (O p 50% and N p 41%) | 0.0002, 0.0002, 0.0000 | 0.0002 | 0.0002 | 0.0000 | forbidden |
| 3.273 | 1 | V1 (Mn d 50% and O p 46%) | C5 (O p 49% and N p 43%) | 0.0017, 0.0010, 0.0001 | 0.0015 | 0.0009 | 0.0001 | weak |
| 3.278 | 2 | V2 (Mn d 53% and O p 42%) | C2 (O p 49% and N p 32%) | 0.0075, 0.0762, 0.0007 | 0.0065 | 0.0656 | 0.0006 | allowed |

At (0.5, 0.333, 0.333):

| ΔE (eV) | Spin | From | To | r² along x, y, z (Å²) | f along x | f along y | f along z | Kind |
| --- | --- | --- | --- | --- | --- | --- | --- | --- |
| 3.027 | 1 | V1 (Mn d 51% and O p 46%) | C1 (O p 46% and N p 34%) | 0.0119, 0.0254, 0.0019 | 0.0095 | 0.0202 | 0.0015 | weak |
| 3.057 | 2 | V1 (Mn d 52% and O p 44%) | C1 (O p 46%, N p 31% and Sn s 12%) | 0.0039, 0.0191, 0.0011 | 0.0031 | 0.0153 | 0.0009 | weak |
| 3.164 | 1 | V1 (Mn d 51% and O p 46%) | C2 (O p 49% and N p 34%) | 0.0159, 0.0281, 0.0003 | 0.0132 | 0.0233 | 0.0002 | weak |
| 3.176 | 1 | V1 (Mn d 51% and O p 46%) | C3 (O p 49% and N p 37%) | 0.0018, 0.0068, 0.0001 | 0.0015 | 0.0057 | 0.0001 | weak |
| 3.198 | 2 | V1 (Mn d 52% and O p 44%) | C2 (O p 50% and N p 34%) | 0.0044, 0.0078, 0.0006 | 0.0037 | 0.0065 | 0.0005 | weak |
| 3.221 | 2 | V2 (Mn d 55% and O p 39%) | C1 (O p 46%, N p 31% and Sn s 12%) | 0.0044, 0.0629, 0.0003 | 0.0037 | 0.0532 | 0.0002 | allowed |
| 3.251 | 1 | V1 (Mn d 51% and O p 46%) | C4 (O p 49% and N p 41%) | 0.0020, 0.0014, 0.0003 | 0.0017 | 0.0012 | 0.0003 | weak |
| 3.267 | 2 | V1 (Mn d 52% and O p 44%) | C3 (O p 49% and N p 43%) | 0.0011, 0.0013, 0.0001 | 0.0010 | 0.0011 | 0.0001 | weak |
| 3.290 | 2 | V1 (Mn d 52% and O p 44%) | C4 (O p 50% and N p 39%) | 0.0036, 0.0087, 0.0001 | 0.0031 | 0.0075 | 0.0001 | weak |
| 3.313 | 1 | V1 (Mn d 51% and O p 46%) | C5 (O p 50% and N p 41%) | 0.0055, 0.0152, 0.0005 | 0.0048 | 0.0132 | 0.0004 | weak |
| 3.346 | 2 | V1 (Mn d 52% and O p 44%) | C5 (O p 50% and N p 40%) | 0.0001, 0.0149, 0.0009 | 0.0001 | 0.0131 | 0.0008 | weak |
| 3.362 | 2 | V2 (Mn d 55% and O p 39%) | C2 (O p 50% and N p 34%) | 0.0153, 0.0394, 0.0004 | 0.0135 | 0.0348 | 0.0004 | weak |

The lowest transition, at (0, 0, 0.5), goes from Mn d 51% and O p 45% to O p 47%, N p 29% and Sn s 13%. It is weak, with f = 0.039 along y. The lowest allowed one at the points listed lies 0.234 eV higher, at (0, 0, 0.5).

#### The spectrum

These are rows of VASP's imaginary part, every 0.1 eV and then every 0.5, on the 3×3×2 mesh, from just under the gap, before any shift.

```
  frequency dependent IMAGINARY DIELECTRIC FUNCTION (independent particle, no local field effects) density-density
     E(ev)      X         Y         Z
    2.700000    0.000031    0.000043    0.000001
    2.800000    0.003210    0.004125    0.000097
    2.900000    0.063083    0.085440    0.002399
    3.000000    0.251032    0.400165    0.012100
    3.100000    0.304693    0.580552    0.021128
    3.200000    0.300005    0.711824    0.026713
    3.300000    0.321423    0.916673    0.041677
    3.400000    0.361911    1.159845    0.061079
    3.500000    0.356856    1.202456    0.060574
    3.600000    0.351645    1.034112    0.069645
    3.700000    0.346988    0.708651    0.085323
    3.800000    0.378850    0.650206    0.082382
    3.900000    0.344150    0.577021    0.061766
    4.000000    0.223494    0.385289    0.076517
    4.100000    0.279813    0.360457    0.170744
    4.200000    0.397055    0.502505    0.272645
    4.300000    0.509656    0.676553    0.389608
    4.400000    0.644633    0.841324    0.587093
    4.500000    0.750057    0.943462    0.695164
    4.600000    0.879311    1.030959    0.791498
    4.700000    1.100082    1.154561    0.874421
    4.800000    1.492815    1.271155    0.954957
    4.900000    1.653058    1.267951    1.116208
    5.000000    2.115652    1.401502    1.440920
    5.100000    3.163401    1.583398    1.995001
    5.200000    4.044474    1.816669    2.951902
    5.300000    4.804146    2.479613    4.027892
    5.400000    5.513250    3.501854    4.647699
    5.500000    6.037824    4.490435    4.944709
    5.600000    6.637889    5.362609    6.047852
    5.700000    6.787202    5.879072    6.919842
    5.800000    6.424880    5.413802    6.957927
    5.900000    5.748994    4.689962    6.354058
    6.000000    4.986058    4.053723    5.526119
    6.100000    4.351016    3.612669    4.692925
    6.200000    3.658559    3.072928    3.817687
    6.300000    3.047422    2.460285    3.083780
    6.400000    2.453618    2.106538    2.358084
    6.500000    1.980782    1.897489    1.746857
    6.600000    1.654434    1.631924    1.336764
    6.700000    1.306530    1.323147    1.027885
    6.800000    1.035236    1.064033    0.813668
    6.900000    0.912783    0.941149    0.670040
    7.000000    1.052467    1.118295    0.637787
    7.100000    1.069877    1.504614    0.711197
    7.200000    0.963574    1.518572    0.883702
    7.300000    0.875084    1.178049    1.009021
    7.400000    0.826438    1.040053    1.030143
    7.500000    0.812546    0.958189    0.802415
    7.600000    0.778656    0.840526    0.718705
    7.700000    0.783778    0.754063    0.814638
    7.800000    0.920722    0.775991    1.050293
    7.900000    0.922953    0.961727    1.215301
    8.000000    0.911534    0.964380    1.329670
    8.100000    0.748026    0.742118    1.352790
    8.200000    0.547086    0.573903    1.119834
    8.300000    0.431793    0.448089    0.761295
    8.400000    0.394380    0.370521    0.580446
    8.500000    0.414778    0.368466    0.602279
    8.600000    0.468932    0.437297    0.660166
    8.700000    0.539434    0.507549    0.626599
    8.800000    0.581976    0.585228    0.625235
    8.900000    0.606310    0.624208    0.633829
    9.000000    0.708017    0.689324    0.659631
    9.100000    0.829283    0.767568    0.678394
    9.200000    0.974252    0.819984    0.758344
    9.300000    1.100568    0.924859    0.873317
    9.400000    1.119949    1.030624    0.979945
    9.500000    1.128261    1.089271    1.117807
    9.600000    1.157692    1.082067    1.208909
    9.700000    1.301413    1.101744    1.236502
    9.800000    1.303910    1.083662    1.190767
    9.900000    1.205394    1.107099    1.142786
   10.000000    1.209352    1.165024    1.132279
   10.100000    1.221023    1.155827    1.118330
   10.200000    1.221390    1.132658    1.175274
   10.300000    1.214082    1.040592    1.174910
   10.400000    1.230614    0.994246    1.214376
   10.500000    1.208996    1.015502    1.269463
   10.600000    1.123564    0.948205    1.323115
   10.700000    1.130145    0.879890    1.384125
   10.800000    1.056951    0.836910    1.370167
   10.900000    0.986494    0.816406    1.232474
   11.000000    1.022875    0.825461    1.127869
   11.100000    1.044074    0.849997    1.068001
   11.200000    1.081562    0.890010    1.063523
   11.300000    1.157248    0.935527    1.118788
   11.400000    1.200642    0.958468    1.181468
   11.500000    1.210204    1.003119    1.176140
   11.600000    1.217708    0.985855    1.136660
   11.700000    1.202885    0.973241    1.152731
   11.800000    1.156491    0.997372    1.160348
   11.900000    1.134354    1.038622    1.168195
   12.000000    1.140794    1.065407    1.105135
   12.100000    1.181413    1.105353    1.099354
   12.200000    1.230206    1.105639    1.115030
   12.300000    1.322016    1.108811    1.115768
   12.400000    1.307594    1.090275    1.095704
   12.500000    1.256467    1.031183    1.092753
   12.600000    1.250505    0.998534    1.131813
   12.700000    1.240310    1.009095    1.125805
   12.800000    1.197924    1.008899    1.101547
   12.900000    1.131296    0.984091    1.136977
   13.000000    1.115671    0.992169    1.156181
   13.500000    1.152340    1.112724    1.292349
   14.000000    1.335812    1.531898    1.646465
   14.500000    1.800156    1.733936    1.952422
   15.000000    1.967800    2.078702    1.937562
   15.500000    2.014071    1.912727    1.809799
   16.000000    2.183489    1.757841    1.783413
   16.500000    2.066209    1.636926    2.003107
   17.000000    2.068065    1.840013    1.860605
   17.500000    1.858493    1.723112    1.678958
   18.000000    1.795105    1.745234    1.666525
   18.500000    1.803164    1.647953    1.689589
   19.000000    1.828271    1.606408    1.674129
   19.500000    1.802587    1.565294    1.722157
   20.000000    1.523089    1.436839    1.497277
   20.500000    1.341668    1.393393    1.391829
   21.000000    1.170286    1.198055    1.189325
   21.500000    1.026582    1.064208    1.042273
   22.000000    0.925771    0.997432    0.917347
   22.500000    0.868821    0.892689    0.838732
   23.000000    0.819071    0.820244    0.799308
   23.500000    0.768264    0.782643    0.825852
```

Every transition under 30 eV was moved up by the 1.148 eV that brings the gap to HSE06's, with its dipole kept, and ε₁ was found again. That takes the mean static permittivity from 3.01 to 2.76, with principal values from 2.64 to 2.90.

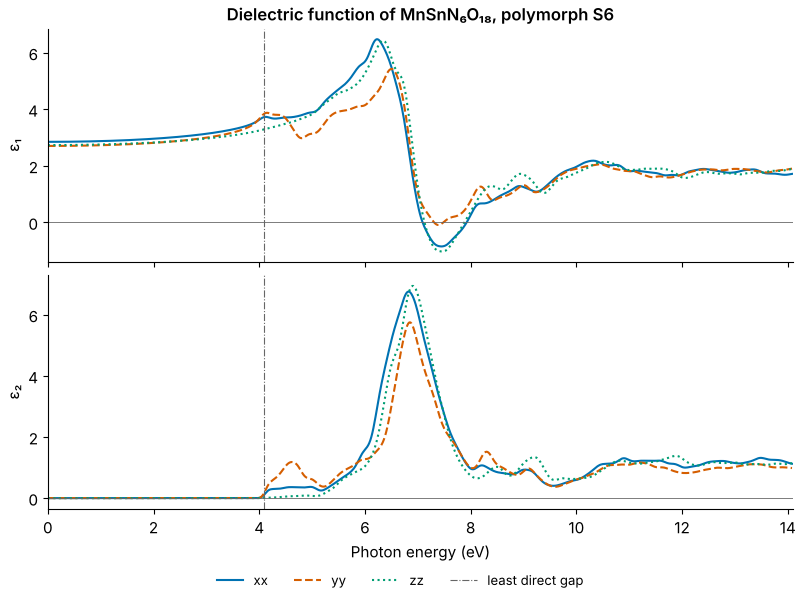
The real (top) and imaginary (bottom) diagonal parts of the dielectric tensor from independent transitions in r²SCAN+rVV10+U, moved up by 1.15 eV to HSE06's gap, smoothed by 0.05 eV.

The table gives the tensor that results, in the axes above, each value as a mean over 0.02 eV. The complex index is n + ik = √ε, the absorption coefficient is α = 4πk/λ, and the reflectance face on is |(√ε − 1)/(√ε + 1)|². In the table n, k and α are those of the mean of the tensor's diagonal, and R is the mean over its three principal polarisations.

| Energy (eV) | ε₁ xx | ε₁ yy | ε₁ zz | ε₁ xy | ε₁ xz | ε₁ yz | ε₂ xx | ε₂ yy | ε₂ zz | ε₂ xy | ε₂ xz | ε₂ yz | n | k | α (1/µm) | R (%) |
| --- | --- | --- | --- | --- | --- | --- | --- | --- | --- | --- | --- | --- | --- | --- | --- | --- |
| 0.0 | 2.85 | 2.70 | 2.73 | -0.05 | 0.06 | -0.07 | 0.00 | 0.00 | 0.00 | 0.00 | 0.00 | 0.00 | 1.661 | 0.000 | 0.00 | 6.2 |
| 0.5 | 2.85 | 2.71 | 2.74 | -0.05 | 0.06 | -0.07 | 0.00 | 0.00 | 0.00 | 0.00 | 0.00 | 0.00 | 1.663 | 0.000 | 0.00 | 6.2 |
| 1.0 | 2.87 | 2.73 | 2.75 | -0.05 | 0.06 | -0.07 | 0.00 | 0.00 | 0.00 | 0.00 | 0.00 | 0.00 | 1.668 | 0.000 | 0.00 | 6.3 |
| 1.5 | 2.91 | 2.76 | 2.78 | -0.05 | 0.06 | -0.08 | 0.00 | 0.00 | 0.00 | 0.00 | 0.00 | 0.00 | 1.678 | 0.000 | 0.00 | 6.4 |
| 2.0 | 2.96 | 2.81 | 2.82 | -0.05 | 0.06 | -0.08 | 0.00 | 0.00 | 0.00 | 0.00 | 0.00 | 0.00 | 1.692 | 0.000 | 0.00 | 6.6 |
| 2.5 | 3.03 | 2.88 | 2.88 | -0.05 | 0.07 | -0.08 | 0.00 | 0.00 | 0.00 | 0.00 | 0.00 | 0.00 | 1.712 | 0.000 | 0.00 | 6.9 |
| 3.0 | 3.13 | 2.99 | 2.96 | -0.05 | 0.07 | -0.08 | 0.00 | 0.00 | 0.00 | 0.00 | 0.00 | 0.00 | 1.740 | 0.000 | 0.00 | 7.3 |
| 3.1 | 3.16 | 3.02 | 2.98 | -0.05 | 0.07 | -0.08 | 0.00 | 0.00 | 0.00 | 0.00 | 0.00 | 0.00 | 1.747 | 0.000 | 0.00 | 7.4 |
| 3.2 | 3.18 | 3.05 | 3.00 | -0.05 | 0.07 | -0.08 | 0.00 | 0.00 | 0.00 | 0.00 | 0.00 | 0.00 | 1.755 | 0.000 | 0.00 | 7.5 |
| 3.3 | 3.22 | 3.09 | 3.03 | -0.05 | 0.07 | -0.07 | 0.00 | 0.00 | 0.00 | 0.00 | 0.00 | 0.00 | 1.764 | 0.000 | 0.00 | 7.6 |
| 3.4 | 3.25 | 3.13 | 3.05 | -0.05 | 0.07 | -0.07 | 0.00 | 0.00 | 0.00 | 0.00 | 0.00 | 0.00 | 1.773 | 0.000 | 0.00 | 7.8 |
| 3.5 | 3.29 | 3.17 | 3.08 | -0.04 | 0.08 | -0.07 | 0.00 | 0.00 | 0.00 | 0.00 | 0.00 | 0.00 | 1.783 | 0.000 | 0.00 | 7.9 |
| 3.6 | 3.33 | 3.23 | 3.10 | -0.04 | 0.08 | -0.07 | 0.00 | 0.00 | 0.00 | 0.00 | 0.00 | 0.00 | 1.794 | 0.000 | 0.00 | 8.1 |
| 3.7 | 3.38 | 3.29 | 3.13 | -0.04 | 0.08 | -0.07 | 0.00 | 0.00 | 0.00 | 0.00 | 0.00 | 0.00 | 1.807 | 0.000 | 0.00 | 8.3 |
| 3.8 | 3.43 | 3.37 | 3.17 | -0.04 | 0.08 | -0.07 | 0.00 | 0.00 | 0.00 | 0.00 | 0.00 | 0.00 | 1.823 | 0.000 | 0.00 | 8.5 |
| 3.9 | 3.51 | 3.47 | 3.20 | -0.04 | 0.08 | -0.06 | 0.00 | 0.00 | 0.00 | 0.00 | 0.00 | 0.00 | 1.843 | 0.000 | 0.00 | 8.8 |
| 4.0 | 3.63 | 3.65 | 3.24 | -0.06 | 0.07 | -0.05 | 0.00 | 0.00 | 0.00 | 0.00 | 0.00 | 0.00 | 1.873 | 0.000 | 0.00 | 9.2 |
| 4.1 | 3.75 | 3.88 | 3.29 | -0.09 | 0.07 | -0.04 | 0.16 | 0.22 | 0.01 | -0.07 | -0.02 | 0.01 | 1.909 | 0.034 | 1.40 | 9.8 |
| 4.2 | 3.69 | 3.85 | 3.34 | 0.04 | 0.10 | -0.04 | 0.30 | 0.53 | 0.02 | -0.17 | -0.03 | 0.04 | 1.906 | 0.074 | 3.17 | 9.8 |
| 4.3 | 3.66 | 3.80 | 3.38 | 0.23 | 0.12 | -0.06 | 0.30 | 0.63 | 0.02 | -0.06 | -0.02 | 0.05 | 1.903 | 0.084 | 3.65 | 9.8 |
| 4.4 | 3.69 | 3.80 | 3.44 | 0.26 | 0.12 | -0.06 | 0.31 | 0.81 | 0.03 | 0.15 | -0.01 | 0.03 | 1.911 | 0.100 | 4.47 | 10.0 |
| 4.5 | 3.71 | 3.71 | 3.49 | 0.15 | 0.13 | -0.03 | 0.35 | 1.06 | 0.05 | 0.32 | 0.00 | 0.06 | 1.911 | 0.128 | 5.83 | 10.2 |
| 4.6 | 3.71 | 3.41 | 3.53 | -0.01 | 0.13 | -0.06 | 0.36 | 1.20 | 0.06 | 0.38 | 0.02 | 0.10 | 1.890 | 0.143 | 6.67 | 10.0 |
| 4.7 | 3.74 | 3.12 | 3.60 | -0.18 | 0.12 | -0.08 | 0.35 | 1.15 | 0.06 | 0.39 | 0.03 | 0.10 | 1.872 | 0.140 | 6.66 | 9.8 |
| 4.8 | 3.78 | 2.93 | 3.67 | -0.34 | 0.12 | -0.10 | 0.35 | 0.85 | 0.08 | 0.27 | 0.04 | 0.11 | 1.864 | 0.114 | 5.55 | 9.5 |
| 4.9 | 3.86 | 3.09 | 3.73 | -0.38 | 0.09 | -0.13 | 0.35 | 0.64 | 0.09 | 0.10 | 0.04 | 0.12 | 1.889 | 0.095 | 4.73 | 9.6 |
| 5.0 | 3.89 | 3.14 | 3.82 | -0.29 | 0.07 | -0.19 | 0.38 | 0.64 | 0.07 | -0.07 | 0.00 | 0.11 | 1.904 | 0.095 | 4.83 | 9.8 |
| 5.1 | 3.94 | 3.17 | 3.96 | -0.12 | 0.09 | -0.20 | 0.27 | 0.47 | 0.06 | -0.03 | -0.03 | 0.04 | 1.923 | 0.070 | 3.63 | 10.0 |
| 5.2 | 4.19 | 3.41 | 4.15 | -0.14 | 0.12 | -0.16 | 0.24 | 0.35 | 0.12 | 0.05 | -0.06 | 0.00 | 1.979 | 0.060 | 3.15 | 10.8 |
| 5.3 | 4.39 | 3.68 | 4.29 | -0.14 | 0.20 | -0.12 | 0.34 | 0.42 | 0.23 | 0.01 | -0.09 | 0.01 | 2.031 | 0.081 | 4.37 | 11.6 |
| 5.4 | 4.55 | 3.85 | 4.43 | -0.06 | 0.30 | -0.07 | 0.45 | 0.59 | 0.32 | 0.05 | -0.02 | 0.03 | 2.071 | 0.110 | 6.02 | 12.3 |
| 5.5 | 4.70 | 3.92 | 4.58 | -0.07 | 0.30 | -0.08 | 0.58 | 0.77 | 0.50 | 0.20 | 0.13 | 0.13 | 2.103 | 0.147 | 8.17 | 12.8 |
| 5.6 | 4.84 | 3.95 | 4.62 | -0.24 | 0.18 | -0.17 | 0.70 | 0.90 | 0.65 | 0.26 | 0.19 | 0.14 | 2.122 | 0.177 | 10.02 | 13.2 |
| 5.7 | 5.03 | 3.98 | 4.70 | -0.34 | 0.09 | -0.20 | 0.81 | 0.99 | 0.74 | 0.20 | 0.14 | 0.10 | 2.148 | 0.198 | 11.41 | 13.7 |
| 5.8 | 5.29 | 4.06 | 4.82 | -0.39 | 0.06 | -0.20 | 0.97 | 1.08 | 0.84 | 0.16 | 0.04 | 0.06 | 2.185 | 0.220 | 12.93 | 14.2 |
| 5.9 | 5.56 | 4.11 | 4.98 | -0.49 | 0.14 | -0.16 | 1.32 | 1.24 | 0.91 | 0.12 | -0.03 | 0.05 | 2.225 | 0.259 | 15.51 | 15.0 |
| 6.0 | 5.64 | 4.12 | 5.26 | -0.54 | 0.19 | -0.13 | 1.60 | 1.28 | 1.03 | 0.00 | -0.07 | 0.10 | 2.256 | 0.288 | 17.52 | 15.5 |
| 6.1 | 6.06 | 4.32 | 5.62 | -0.57 | 0.35 | -0.11 | 1.80 | 1.31 | 1.27 | -0.11 | -0.14 | 0.17 | 2.330 | 0.313 | 19.35 | 16.6 |
| 6.2 | 6.54 | 4.53 | 6.04 | -0.52 | 0.63 | -0.14 | 2.63 | 1.50 | 1.68 | -0.23 | -0.01 | 0.29 | 2.421 | 0.400 | 25.15 | 18.2 |
| 6.3 | 6.39 | 4.77 | 6.44 | -0.47 | 0.74 | -0.30 | 3.66 | 1.68 | 2.45 | -0.31 | 0.37 | 0.42 | 2.478 | 0.524 | 33.44 | 19.7 |
| 6.4 | 6.02 | 5.23 | 6.41 | -0.38 | 0.54 | -0.51 | 4.43 | 2.09 | 3.53 | -0.36 | 0.74 | 0.41 | 2.515 | 0.666 | 43.18 | 21.3 |
| 6.5 | 5.52 | 5.48 | 5.82 | -0.30 | 0.19 | -0.70 | 5.18 | 2.99 | 4.42 | -0.32 | 0.92 | 0.35 | 2.512 | 0.835 | 55.02 | 23.0 |
| 6.6 | 4.83 | 5.26 | 5.28 | -0.39 | -0.29 | -0.92 | 5.79 | 4.02 | 4.74 | -0.26 | 0.87 | 0.17 | 2.468 | 0.982 | 65.72 | 24.2 |
| 6.7 | 4.10 | 4.61 | 5.20 | -0.48 | -0.54 | -1.03 | 6.34 | 4.98 | 5.45 | -0.43 | 0.41 | -0.10 | 2.439 | 1.146 | 77.83 | 26.0 |
| 6.8 | 2.92 | 3.49 | 4.27 | -0.43 | -0.38 | -1.02 | 6.83 | 5.74 | 6.62 | -0.59 | 0.08 | -0.44 | 2.332 | 1.371 | 94.49 | 28.3 |
| 6.9 | 1.63 | 1.97 | 2.71 | -0.32 | -0.19 | -0.81 | 6.65 | 5.74 | 7.03 | -0.78 | -0.04 | -0.68 | 2.111 | 1.534 | 107.28 | 29.9 |
| 7.0 | 0.57 | 0.99 | 1.21 | -0.04 | 0.06 | -0.60 | 6.12 | 5.02 | 6.72 | -0.91 | -0.07 | -0.82 | 1.864 | 1.597 | 113.30 | 30.5 |
| 7.1 | -0.08 | 0.52 | 0.16 | 0.26 | 0.23 | -0.38 | 5.31 | 4.33 | 5.94 | -0.77 | 0.17 | -0.86 | 1.643 | 1.581 | 113.80 | 30.5 |
| 7.2 | -0.45 | 0.28 | -0.50 | 0.33 | 0.16 | -0.18 | 4.67 | 3.82 | 5.10 | -0.62 | 0.37 | -0.87 | 1.468 | 1.542 | 112.55 | 30.3 |
| 7.3 | -0.76 | -0.01 | -0.92 | 0.44 | 0.02 | 0.03 | 3.99 | 3.35 | 4.23 | -0.53 | 0.53 | -0.78 | 1.291 | 1.493 | 110.43 | 30.5 |
| 7.4 | -0.86 | -0.13 | -1.02 | 0.51 | -0.26 | 0.08 | 3.32 | 2.72 | 3.40 | -0.35 | 0.56 | -0.64 | 1.129 | 1.395 | 104.61 | 29.7 |
| 7.5 | -0.85 | 0.02 | -1.04 | 0.51 | -0.48 | 0.12 | 2.74 | 2.25 | 2.71 | -0.19 | 0.35 | -0.61 | 1.004 | 1.278 | 97.14 | 28.2 |
| 7.6 | -0.72 | 0.17 | -0.89 | 0.43 | -0.47 | 0.20 | 2.18 | 2.00 | 2.02 | -0.03 | 0.08 | -0.58 | 0.905 | 1.141 | 87.88 | 26.5 |
| 7.7 | -0.51 | 0.20 | -0.58 | 0.28 | -0.34 | 0.29 | 1.82 | 1.77 | 1.52 | 0.03 | -0.04 | -0.51 | 0.846 | 1.006 | 78.50 | 23.5 |
| 7.8 | -0.34 | 0.27 | -0.27 | 0.21 | -0.23 | 0.37 | 1.47 | 1.47 | 1.16 | -0.01 | -0.08 | -0.38 | 0.793 | 0.862 | 68.11 | 20.0 |
| 7.9 | -0.09 | 0.45 | 0.06 | 0.22 | -0.14 | 0.36 | 1.16 | 1.18 | 0.91 | -0.01 | -0.05 | -0.24 | 0.784 | 0.691 | 55.30 | 15.3 |
| 8.0 | 0.25 | 0.75 | 0.37 | 0.16 | -0.13 | 0.33 | 0.93 | 0.97 | 0.72 | 0.02 | -0.01 | -0.17 | 0.850 | 0.515 | 41.79 | 9.3 |
| 8.1 | 0.62 | 1.14 | 0.71 | 0.15 | -0.13 | 0.34 | 0.97 | 0.99 | 0.64 | -0.06 | -0.04 | -0.09 | 1.004 | 0.431 | 35.37 | 5.4 |
| 8.2 | 0.67 | 1.32 | 1.01 | 0.24 | -0.08 | 0.31 | 1.10 | 1.33 | 0.66 | -0.01 | -0.06 | 0.09 | 1.105 | 0.467 | 38.80 | 5.6 |
| 8.3 | 0.67 | 1.04 | 1.24 | 0.20 | -0.05 | 0.07 | 1.02 | 1.58 | 0.80 | 0.08 | -0.03 | 0.21 | 1.114 | 0.508 | 42.75 | 6.3 |
| 8.4 | 0.75 | 0.74 | 1.29 | 0.14 | -0.03 | -0.18 | 0.91 | 1.34 | 0.97 | 0.15 | -0.01 | 0.09 | 1.085 | 0.496 | 42.20 | 6.1 |
| 8.5 | 0.87 | 0.83 | 1.23 | -0.02 | -0.02 | -0.19 | 0.84 | 1.07 | 1.05 | 0.15 | 0.02 | -0.20 | 1.089 | 0.455 | 39.17 | 4.9 |
| 8.6 | 0.98 | 0.91 | 1.12 | -0.07 | -0.05 | 0.03 | 0.82 | 1.01 | 0.92 | -0.01 | 0.05 | -0.28 | 1.087 | 0.422 | 36.76 | 4.2 |
| 8.7 | 1.06 | 0.95 | 1.30 | 0.02 | -0.06 | 0.12 | 0.79 | 0.89 | 0.72 | -0.07 | 0.01 | -0.17 | 1.112 | 0.361 | 31.81 | 3.4 |
| 8.8 | 1.17 | 1.05 | 1.55 | 0.05 | -0.04 | 0.11 | 0.77 | 0.79 | 0.75 | -0.04 | 0.02 | -0.12 | 1.169 | 0.329 | 29.32 | 3.1 |
| 8.9 | 1.30 | 1.21 | 1.72 | 0.03 | -0.05 | 0.13 | 0.84 | 0.74 | 0.93 | -0.03 | 0.04 | -0.10 | 1.236 | 0.338 | 30.53 | 3.4 |
| 9.0 | 1.24 | 1.35 | 1.70 | 0.02 | -0.07 | 0.14 | 0.95 | 0.87 | 1.16 | -0.10 | 0.03 | 0.02 | 1.259 | 0.393 | 35.86 | 4.3 |
| 9.1 | 1.19 | 1.21 | 1.59 | 0.18 | -0.05 | -0.01 | 0.92 | 1.01 | 1.28 | -0.15 | 0.00 | 0.06 | 1.231 | 0.435 | 40.12 | 4.9 |
| 9.2 | 1.08 | 1.04 | 1.40 | 0.27 | 0.00 | -0.06 | 0.84 | 0.84 | 1.37 | 0.07 | 0.02 | -0.03 | 1.167 | 0.436 | 40.64 | 4.7 |
| 9.3 | 1.09 | 1.08 | 1.11 | 0.10 | -0.01 | -0.03 | 0.63 | 0.65 | 1.26 | 0.18 | 0.09 | -0.07 | 1.114 | 0.381 | 35.89 | 3.6 |
| 9.4 | 1.23 | 1.18 | 1.00 | 0.02 | -0.11 | 0.00 | 0.47 | 0.50 | 0.93 | 0.14 | 0.11 | -0.08 | 1.105 | 0.287 | 27.34 | 2.4 |
| 9.5 | 1.41 | 1.33 | 1.17 | -0.04 | -0.15 | 0.01 | 0.41 | 0.40 | 0.64 | 0.12 | 0.03 | -0.04 | 1.160 | 0.209 | 20.08 | 1.6 |
| 9.6 | 1.58 | 1.51 | 1.42 | -0.06 | -0.14 | -0.02 | 0.40 | 0.36 | 0.57 | 0.06 | -0.03 | -0.01 | 1.239 | 0.179 | 17.40 | 1.8 |
| 9.7 | 1.72 | 1.67 | 1.55 | -0.06 | -0.11 | -0.05 | 0.44 | 0.40 | 0.65 | 0.05 | -0.08 | -0.01 | 1.297 | 0.192 | 18.92 | 2.4 |
| 9.8 | 1.82 | 1.78 | 1.58 | -0.09 | -0.04 | -0.08 | 0.51 | 0.47 | 0.64 | 0.02 | -0.10 | -0.01 | 1.329 | 0.203 | 20.17 | 2.8 |
| 9.9 | 1.89 | 1.85 | 1.67 | -0.10 | 0.01 | -0.13 | 0.57 | 0.55 | 0.62 | -0.04 | -0.07 | -0.03 | 1.360 | 0.212 | 21.32 | 3.1 |
| 10.0 | 1.96 | 1.89 | 1.75 | -0.05 | 0.02 | -0.16 | 0.59 | 0.61 | 0.63 | -0.08 | -0.04 | -0.07 | 1.384 | 0.221 | 22.35 | 3.4 |
| 10.1 | 2.07 | 1.94 | 1.83 | -0.02 | 0.03 | -0.17 | 0.65 | 0.65 | 0.65 | -0.05 | -0.02 | -0.14 | 1.415 | 0.230 | 23.56 | 3.8 |
| 10.2 | 2.14 | 1.99 | 1.91 | -0.04 | 0.03 | -0.13 | 0.77 | 0.73 | 0.67 | -0.07 | 0.02 | -0.18 | 1.441 | 0.251 | 25.90 | 4.3 |
| 10.3 | 2.19 | 2.01 | 2.02 | -0.01 | 0.02 | -0.12 | 0.90 | 0.79 | 0.71 | -0.09 | 0.04 | -0.18 | 1.465 | 0.272 | 28.39 | 4.7 |
| 10.4 | 2.16 | 2.05 | 2.11 | 0.03 | -0.03 | -0.12 | 1.05 | 0.87 | 0.82 | -0.11 | 0.08 | -0.22 | 1.484 | 0.308 | 32.48 | 5.3 |
| 10.5 | 2.06 | 2.04 | 2.13 | 0.10 | -0.10 | -0.08 | 1.12 | 0.99 | 0.93 | -0.05 | 0.03 | -0.24 | 1.481 | 0.342 | 36.36 | 5.6 |
| 10.6 | 2.01 | 1.97 | 2.14 | 0.07 | -0.08 | -0.06 | 1.12 | 1.07 | 1.05 | 0.01 | -0.04 | -0.27 | 1.475 | 0.367 | 39.43 | 5.8 |
| 10.7 | 2.02 | 1.89 | 2.08 | 0.04 | -0.03 | -0.01 | 1.13 | 1.08 | 1.18 | 0.03 | -0.09 | -0.28 | 1.464 | 0.386 | 41.82 | 5.9 |
| 10.8 | 2.04 | 1.87 | 1.98 | 0.00 | 0.06 | 0.05 | 1.23 | 1.09 | 1.23 | 0.02 | -0.07 | -0.30 | 1.459 | 0.405 | 44.38 | 6.1 |
| 10.9 | 1.90 | 1.82 | 1.88 | 0.01 | 0.08 | 0.13 | 1.33 | 1.10 | 1.22 | 0.00 | 0.01 | -0.24 | 1.430 | 0.426 | 47.07 | 6.1 |
| 11.0 | 1.79 | 1.81 | 1.84 | 0.01 | 0.04 | 0.11 | 1.24 | 1.08 | 1.15 | 0.02 | 0.04 | -0.14 | 1.409 | 0.411 | 45.83 | 5.7 |
| 11.1 | 1.83 | 1.81 | 1.86 | 0.00 | 0.03 | 0.04 | 1.19 | 1.14 | 1.14 | 0.03 | 0.04 | -0.15 | 1.414 | 0.409 | 46.01 | 5.7 |
| 11.2 | 1.82 | 1.73 | 1.87 | -0.01 | 0.01 | 0.06 | 1.23 | 1.17 | 1.12 | 0.02 | 0.05 | -0.18 | 1.407 | 0.417 | 47.36 | 5.7 |
| 11.3 | 1.79 | 1.66 | 1.91 | 0.00 | 0.00 | 0.09 | 1.22 | 1.15 | 1.15 | 0.04 | 0.04 | -0.16 | 1.400 | 0.418 | 47.89 | 5.7 |
| 11.4 | 1.77 | 1.59 | 1.88 | -0.07 | 0.00 | 0.09 | 1.22 | 1.09 | 1.18 | 0.06 | 0.04 | -0.15 | 1.387 | 0.420 | 48.58 | 5.6 |
| 11.5 | 1.75 | 1.61 | 1.90 | -0.10 | 0.01 | 0.08 | 1.22 | 1.00 | 1.19 | 0.01 | 0.06 | -0.13 | 1.386 | 0.410 | 47.76 | 5.4 |
| 11.6 | 1.70 | 1.63 | 1.90 | -0.09 | -0.04 | 0.07 | 1.24 | 1.01 | 1.25 | -0.03 | 0.07 | -0.14 | 1.386 | 0.420 | 49.42 | 5.6 |
| 11.7 | 1.65 | 1.59 | 1.88 | -0.07 | -0.05 | 0.10 | 1.15 | 0.99 | 1.29 | -0.04 | 0.01 | -0.13 | 1.370 | 0.417 | 49.49 | 5.4 |
| 11.8 | 1.69 | 1.59 | 1.83 | -0.08 | -0.03 | 0.08 | 1.12 | 0.91 | 1.36 | -0.04 | 0.01 | -0.11 | 1.368 | 0.413 | 49.42 | 5.3 |
| 11.9 | 1.65 | 1.63 | 1.71 | -0.08 | -0.03 | 0.09 | 1.11 | 0.85 | 1.40 | -0.07 | -0.01 | -0.12 | 1.354 | 0.414 | 49.88 | 5.2 |
| 12.0 | 1.68 | 1.69 | 1.57 | -0.06 | -0.01 | 0.08 | 1.00 | 0.82 | 1.30 | -0.09 | -0.01 | -0.09 | 1.340 | 0.389 | 47.29 | 4.8 |
| 12.1 | 1.79 | 1.75 | 1.57 | -0.03 | 0.01 | 0.08 | 1.00 | 0.82 | 1.17 | -0.09 | -0.01 | -0.11 | 1.356 | 0.367 | 45.03 | 4.7 |
| 12.2 | 1.82 | 1.80 | 1.62 | -0.02 | 0.02 | 0.09 | 1.04 | 0.84 | 1.09 | -0.07 | 0.00 | -0.09 | 1.371 | 0.360 | 44.57 | 4.7 |
| 12.3 | 1.86 | 1.85 | 1.70 | -0.03 | 0.03 | 0.06 | 1.06 | 0.87 | 1.06 | -0.07 | 0.00 | -0.09 | 1.390 | 0.358 | 44.63 | 4.8 |
| 12.4 | 1.90 | 1.87 | 1.77 | -0.04 | 0.04 | 0.07 | 1.12 | 0.92 | 1.09 | -0.09 | 0.02 | -0.13 | 1.408 | 0.370 | 46.56 | 5.2 |
| 12.5 | 1.87 | 1.87 | 1.78 | -0.02 | 0.04 | 0.11 | 1.18 | 0.94 | 1.15 | -0.09 | 0.04 | -0.12 | 1.411 | 0.387 | 49.06 | 5.4 |
| 12.6 | 1.84 | 1.87 | 1.74 | -0.02 | 0.03 | 0.12 | 1.20 | 0.98 | 1.19 | -0.10 | 0.05 | -0.09 | 1.406 | 0.400 | 51.12 | 5.5 |
| 12.7 | 1.81 | 1.84 | 1.71 | -0.01 | 0.02 | 0.12 | 1.21 | 1.00 | 1.15 | -0.12 | 0.05 | -0.06 | 1.396 | 0.402 | 51.73 | 5.4 |
| 12.8 | 1.77 | 1.84 | 1.73 | 0.01 | 0.02 | 0.10 | 1.22 | 0.98 | 1.15 | -0.13 | 0.05 | -0.05 | 1.394 | 0.400 | 51.85 | 5.4 |
| 12.9 | 1.74 | 1.87 | 1.73 | 0.04 | 0.04 | 0.09 | 1.18 | 0.98 | 1.15 | -0.13 | 0.06 | -0.05 | 1.393 | 0.396 | 51.78 | 5.4 |
| 13.0 | 1.77 | 1.89 | 1.72 | 0.08 | 0.03 | 0.09 | 1.15 | 1.02 | 1.17 | -0.11 | 0.10 | -0.06 | 1.398 | 0.398 | 52.49 | 5.4 |
| 13.1 | 1.81 | 1.88 | 1.68 | 0.09 | -0.01 | 0.10 | 1.13 | 1.05 | 1.14 | -0.06 | 0.11 | -0.05 | 1.396 | 0.396 | 52.53 | 5.4 |
| 13.2 | 1.85 | 1.88 | 1.73 | 0.09 | -0.05 | 0.09 | 1.17 | 1.09 | 1.09 | -0.03 | 0.11 | -0.03 | 1.407 | 0.396 | 53.03 | 5.5 |
| 13.3 | 1.87 | 1.84 | 1.75 | 0.05 | -0.07 | 0.08 | 1.20 | 1.11 | 1.12 | 0.00 | 0.07 | -0.03 | 1.409 | 0.405 | 54.65 | 5.6 |
| 13.4 | 1.87 | 1.82 | 1.75 | 0.00 | -0.07 | 0.08 | 1.28 | 1.10 | 1.12 | -0.03 | 0.05 | -0.05 | 1.409 | 0.414 | 56.28 | 5.7 |
| 13.5 | 1.78 | 1.79 | 1.75 | 0.02 | -0.07 | 0.10 | 1.33 | 1.11 | 1.11 | -0.07 | 0.04 | -0.03 | 1.397 | 0.423 | 57.91 | 5.7 |
| 13.6 | 1.72 | 1.76 | 1.78 | 0.05 | -0.06 | 0.09 | 1.27 | 1.06 | 1.08 | -0.06 | 0.01 | -0.01 | 1.386 | 0.410 | 56.54 | 5.4 |
| 13.7 | 1.73 | 1.79 | 1.83 | 0.08 | -0.04 | 0.07 | 1.25 | 1.01 | 1.11 | -0.04 | 0.01 | -0.01 | 1.394 | 0.403 | 55.98 | 5.4 |
| 13.8 | 1.71 | 1.83 | 1.81 | 0.08 | -0.04 | 0.06 | 1.25 | 1.00 | 1.14 | 0.00 | 0.01 | -0.01 | 1.397 | 0.405 | 56.58 | 5.5 |
| 13.9 | 1.68 | 1.85 | 1.82 | 0.05 | -0.03 | 0.05 | 1.22 | 1.01 | 1.11 | 0.03 | 0.01 | -0.02 | 1.394 | 0.400 | 56.39 | 5.4 |
| 14.0 | 1.68 | 1.87 | 1.87 | 0.02 | -0.04 | 0.06 | 1.16 | 1.00 | 1.11 | 0.04 | 0.01 | -0.03 | 1.399 | 0.390 | 55.27 | 5.3 |
| 14.5 | 1.86 | 2.00 | 2.04 | -0.05 | 0.03 | 0.02 | 1.15 | 1.13 | 1.26 | -0.05 | -0.01 | -0.04 | 1.459 | 0.404 | 59.41 | 6.0 |
| 15.0 | 2.04 | 2.20 | 2.12 | 0.03 | 0.01 | 0.17 | 1.28 | 1.40 | 1.49 | -0.13 | 0.05 | -0.08 | 1.526 | 0.455 | 69.21 | 7.4 |
| 15.5 | 2.12 | 1.97 | 1.95 | 0.02 | 0.00 | 0.03 | 1.80 | 1.73 | 1.88 | 0.05 | 0.13 | 0.15 | 1.536 | 0.588 | 92.34 | 9.3 |
| 16.0 | 1.90 | 1.67 | 1.51 | 0.03 | -0.03 | -0.13 | 1.89 | 2.16 | 1.98 | -0.02 | 0.15 | 0.19 | 1.470 | 0.684 | 110.89 | 10.6 |
| 16.5 | 1.75 | 1.42 | 1.40 | -0.02 | -0.13 | -0.12 | 1.88 | 1.90 | 1.83 | -0.06 | 0.01 | -0.01 | 1.403 | 0.667 | 111.56 | 9.9 |
| 17.0 | 1.46 | 1.22 | 1.33 | 0.04 | -0.10 | -0.08 | 2.16 | 1.65 | 1.79 | 0.03 | 0.04 | -0.13 | 1.348 | 0.693 | 119.41 | 10.0 |
| 17.5 | 1.10 | 1.17 | 1.22 | 0.02 | -0.15 | -0.03 | 2.11 | 1.59 | 2.03 | -0.09 | -0.01 | -0.13 | 1.304 | 0.732 | 129.75 | 10.8 |
| 18.0 | 1.00 | 1.15 | 0.95 | 0.04 | -0.07 | 0.03 | 2.08 | 1.72 | 1.85 | 0.04 | -0.10 | -0.13 | 1.260 | 0.747 | 136.25 | 11.0 |
| 18.5 | 0.80 | 0.97 | 0.81 | -0.06 | -0.01 | 0.11 | 1.84 | 1.74 | 1.64 | 0.00 | -0.09 | -0.12 | 1.183 | 0.734 | 137.70 | 10.8 |
| 19.0 | 0.72 | 0.92 | 0.79 | 0.05 | 0.01 | 0.06 | 1.84 | 1.73 | 1.65 | -0.03 | 0.01 | -0.07 | 1.169 | 0.745 | 143.38 | 11.1 |
| 19.5 | 0.73 | 0.69 | 0.78 | 0.10 | 0.02 | 0.06 | 1.73 | 1.69 | 1.68 | -0.03 | -0.07 | 0.01 | 1.137 | 0.746 | 147.52 | 11.3 |
| 20.0 | 0.55 | 0.61 | 0.62 | -0.01 | 0.03 | 0.02 | 1.85 | 1.63 | 1.72 | 0.03 | -0.02 | -0.05 | 1.102 | 0.786 | 159.35 | 12.5 |
| 20.5 | 0.37 | 0.50 | 0.49 | -0.07 | 0.02 | 0.01 | 1.81 | 1.57 | 1.72 | 0.01 | 0.00 | -0.08 | 1.052 | 0.807 | 167.67 | 13.5 |
| 21.0 | 0.13 | 0.34 | 0.26 | 0.00 | 0.00 | 0.09 | 1.55 | 1.50 | 1.59 | -0.07 | 0.04 | -0.09 | 0.952 | 0.812 | 172.94 | 14.9 |
| 21.5 | 0.08 | 0.27 | 0.20 | 0.02 | -0.01 | 0.11 | 1.40 | 1.43 | 1.43 | -0.06 | -0.03 | -0.01 | 0.898 | 0.791 | 172.48 | 15.1 |
| 22.0 | 0.05 | 0.15 | 0.09 | 0.03 | 0.01 | 0.09 | 1.19 | 1.23 | 1.26 | -0.05 | -0.04 | -0.03 | 0.815 | 0.755 | 168.26 | 15.6 |
| 22.5 | 0.08 | 0.19 | 0.09 | 0.05 | 0.02 | 0.10 | 1.09 | 1.11 | 1.08 | -0.01 | -0.01 | 0.01 | 0.780 | 0.699 | 159.46 | 14.8 |
| 23.0 | 0.11 | 0.21 | 0.12 | 0.05 | 0.02 | 0.07 | 0.95 | 1.01 | 0.97 | 0.02 | 0.01 | 0.04 | 0.752 | 0.649 | 151.34 | 14.0 |
| 23.5 | 0.16 | 0.21 | 0.20 | 0.03 | 0.04 | 0.05 | 0.88 | 0.92 | 0.81 | 0.02 | 0.00 | 0.03 | 0.736 | 0.592 | 140.89 | 12.5 |
| 24.0 | 0.21 | 0.23 | 0.26 | -0.01 | 0.04 | 0.03 | 0.81 | 0.84 | 0.79 | 0.01 | 0.03 | 0.01 | 0.734 | 0.555 | 134.97 | 11.5 |
| 24.5 | 0.22 | 0.27 | 0.28 | -0.01 | 0.03 | 0.03 | 0.78 | 0.79 | 0.83 | -0.01 | 0.06 | 0.01 | 0.738 | 0.540 | 134.03 | 10.9 |
| 25.0 | 0.23 | 0.26 | 0.27 | 0.01 | -0.03 | 0.02 | 0.76 | 0.77 | 0.82 | -0.03 | 0.06 | 0.00 | 0.733 | 0.534 | 135.22 | 10.8 |

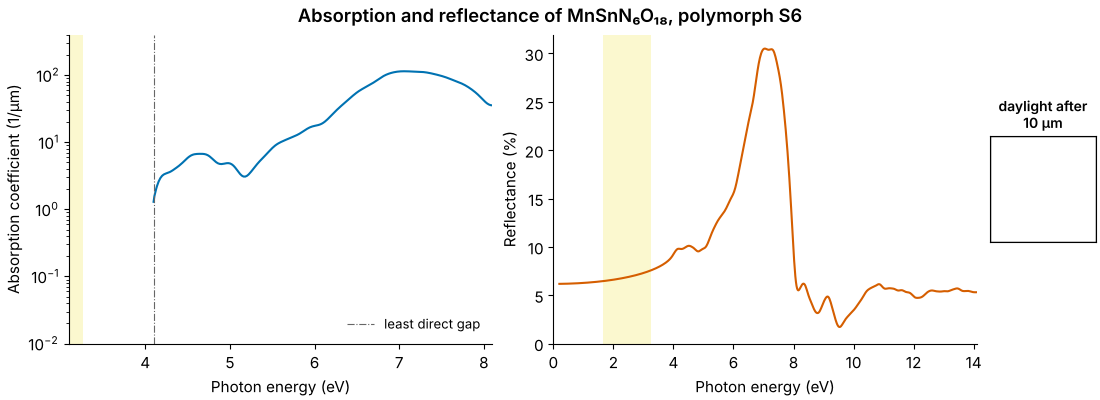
The absorption coefficient of the mean permittivity (left), and the reflectance face on as a mean over polarisations, smoothed by 0.05 eV (middle), moved up by 1.15 eV to HSE06's gap. Yellow marks the visible range. The square is the colour of daylight after 10 µm of the crystal, with no loss to reflection.

Daylight that has passed 10 µm of the crystal has the CIELAB coordinates L* 100, a* 0, b* 0, which is colourless. With no shift it has L* 100, a* -2, b* 4, which is colourless. Daylight and the eye are the CIE's standards, D65 and the observer of 1931. Excitons, which are left out, absorb below the gap, and so could colour it.

These are the most prominent peaks of the mean ε₂ between bands below 14 eV, after smoothing by 0.1 eV. The shares are those of the transitions within 0.25 eV of each, by the shells on which they start and end.

| Energy (eV) | ε₂ | Largest shares |
| --- | --- | --- |
| 4.62 | 0.51 | Mn d → O p 26%, O p → O p 21% and Mn d → N p 20% |
| 6.86 | 6.22 | O p → O p 47% and O p → N p 35% |
| 9.10 | 1.01 | O p → O p 30%, O p → Mn d 19% and O p → N p 15% |

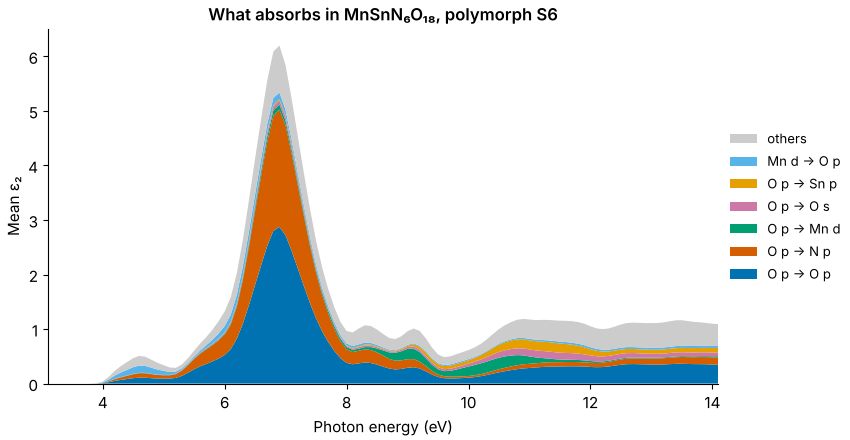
The mean ε₂, moved up by 1.15 eV to HSE06's gap, smoothed by 0.1 eV and split by the shells on which its transitions start and end. The shares are those at the coarser mesh's points, by the states' weights in the atoms' spheres.

#### Energy loss and films

A fast electron loses energy in proportion to −Im(1/ε), which peaks at a plasmon, where ε₁ passes through zero. A peak at which ε₁ stays far from zero comes from transitions between bands, and the main plasmon can lie above the range shown. Local fields, which are left out, move such peaks, and transitions above 30 eV count here only by their static part. The curve is highest near the end of its range, and isn't reliable there, since local fields can damp such a rise strongly and the calculated bands are running out.

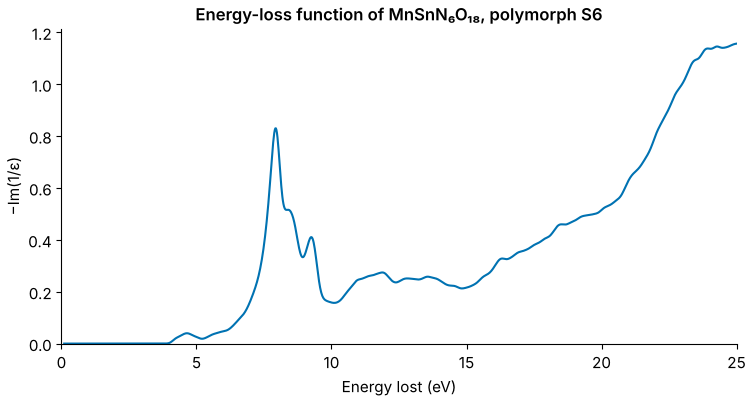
The loss function of the mean permittivity, as fast electrons would see it at small angles, moved up by 1.15 eV to HSE06's gap, smoothed by 0.1 eV.

| Peak (eV) | −Im(1/ε) | ε₁ there | ε₂ there |
| --- | --- | --- | --- |
| 7.94 | 0.83 | 0.25 | 0.99 |

A free-standing film of thickness d passes the share |(1 − r²) e^(iδ) / (1 − r² e^(2iδ))|² of the light, with r = (√ε − 1)/(√ε + 1) and δ = 2π √ε d/λ. The table gives it in %, for the mean permittivity.

| Wavelength (nm) | 50 nm | 200 nm | 1000 nm |
| --- | --- | --- | --- |
| 193 | 6.4 | 0.0 | 0.0 |
| 248 | 66.3 | 33.0 | 0.6 |
| 355 | 72.9 | 100.0 | 99.4 |
| 405 | 75.4 | 83.3 | 76.9 |
| 486 | 79.6 | 77.2 | 99.1 |
| 589 | 84.1 | 94.0 | 87.3 |
| 656 | 86.4 | 99.7 | 94.4 |
| 1064 | 93.9 | 80.4 | 95.0 |
| 1550 | 97.0 | 78.7 | 94.5 |
| 2500 | 98.8 | 86.6 | 82.7 |

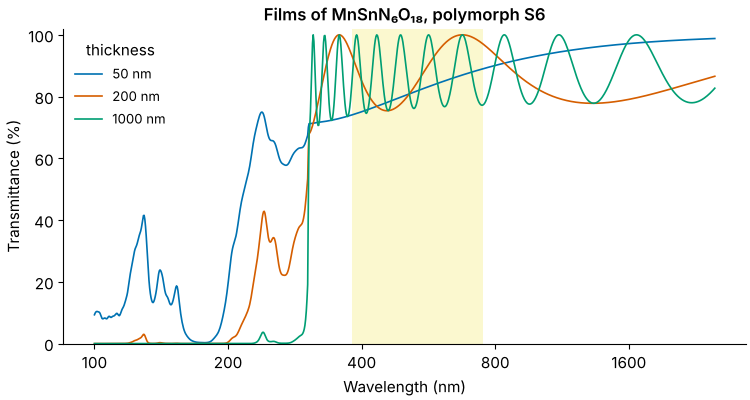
The transmittance of free-standing films of fine grains, with their interference fringes, moved up by 1.15 eV to HSE06's gap. Yellow marks the visible range.

#### Refractive index

Under the gap the principal indices are the roots of the tensor's eigenvalues, and the birefringence is the greatest less the least. The lattice's part, which lowers the index in the infrared, is left out.

| Wavelength (nm) | Least | Middle | Greatest | Mean | Birefringence |
| --- | --- | --- | --- | --- | --- |
| 355 | 1.739 | 1.780 | 1.826 | 1.782 | 0.087 |
| 405 | 1.706 | 1.738 | 1.789 | 1.744 | 0.083 |
| 486 | 1.677 | 1.707 | 1.758 | 1.714 | 0.081 |
| 589 | 1.659 | 1.689 | 1.738 | 1.695 | 0.080 |
| 656 | 1.652 | 1.682 | 1.731 | 1.688 | 0.079 |
| 1064 | 1.635 | 1.665 | 1.713 | 1.671 | 0.078 |
| 1550 | 1.629 | 1.660 | 1.707 | 1.665 | 0.078 |
| 2500 | 1.627 | 1.657 | 1.704 | 1.663 | 0.078 |
| 5000 | 1.625 | 1.656 | 1.703 | 1.661 | 0.078 |

The Abbe number is (n₅₈₉ − 1)/(n₄₈₆ − n₆₅₆) = 0.6952/0.02610 = 27. Infrared phonons and excitons, which are missing, would both lower it.

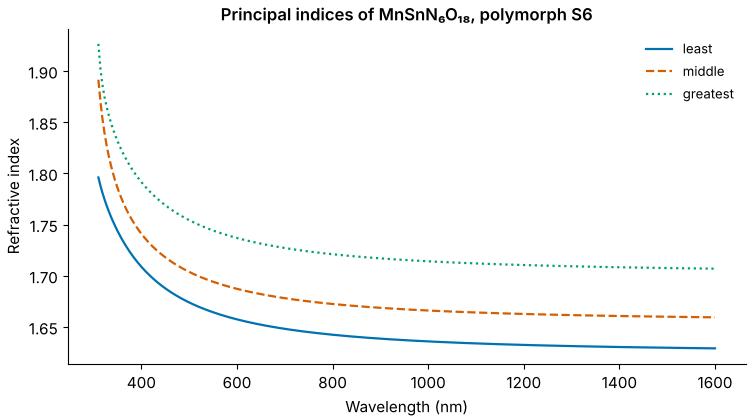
The three principal refractive indices where the crystal doesn't absorb by direct transitions, moved up by 1.15 eV to HSE06's gap. The lattice's part is left out.

Up to 3.07 eV the mean permittivity fits Sellmeier's form n² = 1.8534 + 0.9062 λ²/(λ² − 0.03911), with λ in µm, and misses by 1.7e-04 as a root mean square. From it come the group index, n − λ dn/dλ, and the dispersion of the group velocity, λ³/(2πc²) d²n/dλ². The lattice's part, which turns the dispersion negative in the infrared, is left out.

| Wavelength (nm) | Index | Group index | Dispersion (fs²/mm) |
| --- | --- | --- | --- |
| 405 | 1.745 | 1.958 | 633 |
| 486 | 1.714 | 1.840 | 402 |
| 589 | 1.696 | 1.772 | 276 |
| 656 | 1.688 | 1.747 | 231 |
| 1064 | 1.671 | 1.691 | 119 |
| 1550 | 1.666 | 1.675 | 77 |
| 2500 | 1.663 | 1.666 | 46 |

#### Error bars

Each value was found again from the coarser mesh's spectrum, and with the gap raised by its own error bar. Its error bar is the root of the sum of the two changes' squares. That covers the sampling of the Brillouin zone alone. The last column has each value with r²SCAN+rVV10+U's own gap, and so shows how much it hangs on the functional. Neither covers excitons, local fields or the lattice's motion.

|  | Finer mesh | Coarser mesh | Gap raised by its error bar | ± | With no shift |
| --- | --- | --- | --- | --- | --- |
| Mean electronic permittivity after the shift | 2.759 | 2.760 | 2.758 | 0.002 | 3.006 |
| Least principal permittivity | 2.640 | 2.641 | 2.639 | 0.002 | 2.873 |
| Greatest principal permittivity | 2.898 | 2.898 | 2.896 | 0.002 | 3.166 |
| Mean index at 589 nm | 1.6952 | 1.6954 | 1.6945 | 0.0007 | 1.7970 |
| Birefringence at 589 nm without local fields | 0.0796 | 0.0793 | 0.0795 | 0.0002 | 0.0881 |
| Abbe number | 26.6 | 26.6 | 26.7 | 0.1 | 13.7 |
| Energy at which absorption first reaches 1 per µm (eV) | 4.098 | 4.098 | 4.112 | 0.014 | 2.958 |
| Absorption 0.5 eV above the least direct gap (1/µm) | 6.67 | 6.33 | 6.68 | 0.34 | 4.93 |
| Absorption 1 eV above the least direct gap (1/µm) | 3.65 | 3.58 | 3.66 | 0.07 | 2.79 |
| Reflectance at 589 nm (%) | 6.66 | 6.66 | 6.65 | 0.01 | 8.12 |

The error bar of HSE06's gaps is the 0.0094 eV between its two meshes, and covers the mesh alone.

#### Limits

The shift rests on HSE06. Another hybrid can give another gap, which the error bars don't cover.

Local fields differ between the axes, so they can change the birefringence by far more than its error bar here. A self-consistent response to a field includes them, and this spectrum doesn't.

Gaussians at a few k-points give the absorption just above the edge as separate bumps, and what they spill under the least direct gap is cut from ε₂ but kept in ε₁. So the onset and any thin film's efficiency are rough.

Transitions within an open shell (d–d or f–f), which are weak but can set a crystal's colour, aren't described by independent electrons. Nor are the multiplets and the pull of a hole left in such a shell, so an edge that starts on one is rough.



Further known sources of error: the limited number of empty bands.

## Carrier masses of MnSnN6O18 (S6)

The bands are VASP's, in r²SCAN, with a Hubbard U where the polymorph has one.

The values are those of state S6, which stands for the polymorph.

### The bands

The cell, in Å, is the one relaxed in r²SCAN+rVV10, with 52 atoms. Tensors below are in its Cartesian frame, directions in square brackets are the nearest short multiples of its vectors, within 8°, and k-points are fractions of its reciprocal vectors.

```
    7.3467    -0.0044    -0.0052
   -0.4531     9.0290     0.0086
   -3.0473    -0.8241     9.7990
```

The density was found in r²SCAN+U without spin–orbit coupling, in VASP, with plane waves to 500 eV on a 4×3×3 mesh. rVV10, which serves the forces, is left out. U − J is 2.2 eV on Mn d, as fixed by matching HSE06's moment in this compound. The moments were started opposed, as in the lowest of the calculated orders that fit this cell, and the cell ended with 0.0 μB. That state is kept at every temperature.

VASP printed these iterations, with the energy, its change and the residuals:

```
       N       E                     dE             d eps       ncg     rms          rms(c)
DAV:   1     0.509036095592E+04    0.50904E+04   -0.15683E+05 32680   0.528E+03
DAV:   2     0.780924161712E+03   -0.43094E+04   -0.39125E+04 32420   0.168E+03
DAV:   3    -0.384839232859E+03   -0.11658E+04   -0.11014E+04 32665   0.552E+02
DAV:   4    -0.558936274244E+03   -0.17410E+03   -0.16574E+03 31800   0.178E+02
DAV:   5    -0.582760243907E+03   -0.23824E+02   -0.22850E+02 31350   0.609E+01
DAV:   6    -0.586239520234E+03   -0.34793E+01   -0.33043E+01 29570   0.220E+01    0.636E+01
DAV:   7    -0.439239459215E+03    0.14700E+03   -0.85214E+01 30450   0.873E+01    0.363E+01
DAV:   8    -0.436158017121E+03    0.30814E+01   -0.18644E+01 32600   0.373E+01    0.272E+01
DAV:   9    -0.434302340128E+03    0.18557E+01   -0.17208E+01 32170   0.525E+01    0.141E+01
DAV:  10    -0.435002513730E+03   -0.70017E+00   -0.28417E+00 31470   0.273E+01    0.837E+00
DAV:  11    -0.435168241779E+03   -0.16573E+00   -0.86563E-01 31740   0.979E+00    0.323E+00
DAV:  12    -0.435180306480E+03   -0.12065E-01   -0.29953E-01 31040   0.106E+01    0.246E+00
DAV:  13    -0.435189237728E+03   -0.89312E-02   -0.47358E-02 32270   0.233E+00    0.151E+00
DAV:  14    -0.435187092951E+03    0.21448E-02   -0.80874E-03 29140   0.226E+00    0.928E-01
DAV:  15    -0.435187194348E+03   -0.10140E-03   -0.57512E-03 31950   0.106E+00    0.424E-01
DAV:  16    -0.435186493743E+03    0.70061E-03   -0.87862E-04 18240   0.577E-01    0.216E-01
DAV:  17    -0.435186327408E+03    0.16633E-03   -0.44826E-04 18330   0.383E-01    0.822E-02
DAV:  18    -0.435186280432E+03    0.46976E-04   -0.11051E-04 14010   0.213E-01    0.273E-02
DAV:  19    -0.435186303629E+03   -0.23197E-04   -0.31684E-04 16940   0.143E-01    0.152E-02
DAV:  20    -0.435186297833E+03    0.57960E-05   -0.48628E-05 12410   0.121E-01
   1 F= -.43518630E+03 E0= -.43518630E+03  d E =-.495972E-90  mag=     0.0000
```

Transport needs the bands' slopes within a few kT of each edge, which a uniform mesh smooths over where a valley is narrow. So the levels were found on a 6×6×4 mesh. No band bends sharply enough near an edge to need a finer spacing there. The mesh has 76 distinct k-points. 15 valence and 28 conduction levels come within 1.2 eV of the edges, and BoltzTraP2 fitted each by a Fourier series that reaches 100 Å in real space. The density, the levels and the fit took 4666 s on 60 CPUs (AMD EPYC).

These are the levels in eV that VASP returned at those k-points, beginning with the nearest to either edge. V1 is the highest valence level and C1 the lowest conduction level.

| k | V3 | V2 | V1 | C1 | C2 | C3 |
| --- | --- | --- | --- | --- | --- | --- |
| (0, 0, 0) | 0.6993 | 0.9001 | 0.9287 | 3.9142 | 3.9160 | 3.9883 |
| (0, 0, 0.25) | 0.6968 | 0.8983 | 0.9281 | 3.9035 | 3.9063 | 3.9667 |
| (0, 0, 0.5) | 0.6943 | 0.8966 | 0.9276 | 3.8918 | 3.8959 | 3.9532 |
| (0, 0.333, 0.25) | 0.6849 | 0.8798 | 0.8850 | 3.8884 | 3.9019 | 3.9725 |
| (0, 0.5, 0.5) | 0.6743 | 0.8640 | 0.8782 | 3.8901 | 3.9257 | 3.9526 |
| (0, 0.5, 0.25) | 0.6778 | 0.8645 | 0.8797 | 3.8921 | 3.9125 | 3.9560 |
| (0, 0.333, 0.5) | 0.6807 | 0.8797 | 0.8837 | 3.8925 | 3.9182 | 3.9630 |
| (0.167, 0.5, −0.25) | 0.6795 | 0.8557 | 0.8815 | 3.8939 | 3.9046 | 3.9881 |
| (0, 0.5, 0) | 0.6810 | 0.8650 | 0.8809 | 3.8943 | 3.9062 | 3.9618 |
| (0, 0.167, 0.25) | 0.6942 | 0.8943 | 0.9118 | 3.8955 | 3.8963 | 3.9838 |
| (0.167, 0.5, 0.5) | 0.6761 | 0.8546 | 0.8796 | 3.8955 | 3.9193 | 3.9765 |
| (0, 0.167, 0.5) | 0.6905 | 0.8928 | 0.9115 | 3.8956 | 3.9013 | 3.9580 |
| (0.167, −0.333, −0.25) | 0.6918 | 0.8602 | 0.8785 | 3.8962 | 3.8999 | 4.0051 |
| (0.167, −0.167, 0.5) | 0.6967 | 0.8818 | 0.8857 | 3.8970 | 3.8985 | 3.9909 |
| (0.167, −0.333, 0.5) | 0.6882 | 0.8593 | 0.8762 | 3.8972 | 3.9089 | 3.9957 |
| (0.167, 0, 0.5) | 0.6951 | 0.8905 | 0.9048 | 3.8975 | 3.8979 | 3.9593 |
| (0.167, −0.167, −0.25) | 0.7000 | 0.8843 | 0.8865 | 3.8975 | 3.9004 | 4.0162 |
| (0.167, 0.333, 0.5) | 0.6765 | 0.8728 | 0.8895 | 3.8984 | 3.9238 | 3.9580 |
| (0.5, 0.5, 0.5) | 0.6678 | 0.8370 | 0.8831 | 3.8989 | 3.9114 | 4.0711 |
| (0.167, 0.333, −0.25) | 0.6791 | 0.8740 | 0.8913 | 3.8995 | 3.9102 | 3.9852 |
| (0.167, 0.167, 0.5) | 0.6865 | 0.8947 | 0.8970 | 3.8999 | 3.9152 | 3.9434 |
| (0, 0.333, 0) | 0.6870 | 0.8806 | 0.8866 | 3.9006 | 3.9082 | 3.9704 |
| (0.5, 0.333, 0.5) | 0.6731 | 0.8371 | 0.8813 | 3.9012 | 3.9132 | 4.0534 |
| (0, 0.167, 0) | 0.6960 | 0.8961 | 0.9125 | 3.9118 | 3.9119 | 3.9899 |
| (0, 0.167, −0.25) | 0.6922 | 0.8946 | 0.9123 | 3.9152 | 3.9221 | 3.9645 |
| (0.333, −0.167, 0.5) | 0.6943 | 0.8478 | 0.8736 | 3.9020 | 3.9085 | 4.0126 |
| (0.167, 0, −0.25) | 0.6975 | 0.8930 | 0.9060 | 3.9027 | 3.9050 | 3.9834 |
| (0.333, −0.333, 0.5) | 0.6850 | 0.8375 | 0.8754 | 3.9032 | 3.9088 | 4.0485 |
| (0.167, 0.167, −0.25) | 0.6886 | 0.8969 | 0.8984 | 3.9051 | 3.9142 | 3.9802 |
| (0.333, 0, 0.5) | 0.6917 | 0.8612 | 0.8786 | 3.9055 | 3.9086 | 3.9750 |
| (0.333, 0.5, −0.25) | 0.6748 | 0.8426 | 0.8838 | 3.9056 | 3.9123 | 4.0386 |
| (0.333, 0.5, 0.5) | 0.6729 | 0.8410 | 0.8820 | 3.9057 | 3.9062 | 4.0309 |
| (0.333, −0.333, −0.25) | 0.6870 | 0.8389 | 0.8779 | 3.9063 | 3.9173 | 4.0485 |
| (0, 0.333, −0.25) | 0.6828 | 0.8804 | 0.8853 | 3.9073 | 3.9232 | 3.9550 |
| (0.333, 0.333, 0.5) | 0.6727 | 0.8515 | 0.8881 | 3.9073 | 3.9087 | 4.0024 |
| (0.333, 0.167, 0.5) | 0.6822 | 0.8613 | 0.8864 | 3.9077 | 3.9131 | 3.9746 |
| (0.167, 0, 0) | 0.7005 | 0.8947 | 0.9061 | 3.9242 | 3.9258 | 3.9878 |
| (0.5, 0.167, 0.5) | 0.6822 | 0.8394 | 0.8762 | 3.9079 | 3.9135 | 4.0109 |
| (0.167, 0.333, 0.25) | 0.6802 | 0.8726 | 0.8904 | 3.9087 | 3.9222 | 3.9649 |
| (0.167, 0, 0.25) | 0.6981 | 0.8921 | 0.9049 | 3.9206 | 3.9212 | 3.9573 |
| (0.167, 0.333, 0) | 0.6826 | 0.8738 | 0.8922 | 3.9095 | 3.9117 | 3.9771 |
| (0.333, 0.333, −0.25) | 0.6751 | 0.8532 | 0.8898 | 3.9096 | 3.9120 | 4.0290 |
| (0.333, −0.167, −0.25) | 0.6968 | 0.8492 | 0.8768 | 3.9097 | 3.9177 | 4.0353 |
| (0.167, 0.5, 0) | 0.6816 | 0.8557 | 0.8822 | 3.9103 | 3.9146 | 3.9744 |
| (0.167, 0.167, 0.25) | 0.6905 | 0.8960 | 0.8969 | 3.9111 | 3.9159 | 3.9560 |
| (0.5, 0, 0.5) | 0.6859 | 0.8416 | 0.8728 | 3.9112 | 3.9138 | 3.9864 |
| (0.333, 0, −0.25) | 0.6942 | 0.8628 | 0.8818 | 3.9138 | 3.9191 | 3.9947 |
| (0.333, 0.167, −0.25) | 0.6847 | 0.8632 | 0.8890 | 3.9141 | 3.9196 | 3.9976 |
| (0.167, 0.167, 0) | 0.6925 | 0.8981 | 0.8982 | 3.9172 | 3.9173 | 3.9889 |
| (0.5, 0.5, 0.25) | 0.6681 | 0.8388 | 0.8845 | 3.9172 | 3.9283 | 4.0533 |
| (0.5, 0.333, 0.25) | 0.6740 | 0.8385 | 0.8834 | 3.9174 | 3.9325 | 4.0403 |
| (0.167, 0.5, 0.25) | 0.6784 | 0.8547 | 0.8805 | 3.9178 | 3.9375 | 3.9556 |
| (0.167, −0.333, 0) | 0.6934 | 0.8605 | 0.8797 | 3.9204 | 3.9221 | 3.9855 |
| (0.5, 0.333, −0.25) | 0.6741 | 0.8389 | 0.8828 | 3.9213 | 3.9283 | 4.0396 |
| (0.5, 0.167, 0.25) | 0.6846 | 0.8405 | 0.8791 | 3.9219 | 3.9331 | 4.0110 |
| (0.333, 0.333, 0) | 0.6769 | 0.8536 | 0.8912 | 3.9320 | 3.9373 | 3.9977 |
| (0.333, 0.167, 0) | 0.6880 | 0.8633 | 0.8911 | 3.9396 | 3.9415 | 3.9834 |
| (0.333, 0.333, 0.25) | 0.6748 | 0.8518 | 0.8894 | 3.9347 | 3.9374 | 3.9704 |
| (0.333, 0.167, 0.25) | 0.6857 | 0.8614 | 0.8885 | 3.9334 | 3.9348 | 3.9587 |
| (0.167, −0.167, 0) | 0.7018 | 0.8861 | 0.8869 | 3.9267 | 3.9272 | 4.0003 |
| (0.167, −0.167, 0.25) | 0.6986 | 0.8835 | 0.8860 | 3.9342 | 3.9364 | 3.9720 |
| (0.5, 0.5, 0) | 0.6680 | 0.8406 | 0.8860 | 3.9480 | 3.9533 | 4.0154 |
| (0.5, 0, 0.25) | 0.6887 | 0.8430 | 0.8758 | 3.9283 | 3.9303 | 3.9878 |
| (0.5, 0.333, 0) | 0.6748 | 0.8403 | 0.8850 | 3.9510 | 3.9576 | 4.0075 |
| (0.333, 0.5, 0) | 0.6752 | 0.8436 | 0.8847 | 3.9350 | 3.9402 | 4.0047 |
| (0.5, 0.167, −0.25) | 0.6844 | 0.8411 | 0.8786 | 3.9292 | 3.9293 | 4.0036 |
| (0.333, 0, 0) | 0.6975 | 0.8632 | 0.8842 | 3.9462 | 3.9489 | 3.9840 |
| (0.333, 0.5, 0.25) | 0.6735 | 0.8418 | 0.8830 | 3.9346 | 3.9423 | 3.9888 |
| (0.333, 0, 0.25) | 0.6951 | 0.8616 | 0.8809 | 3.9320 | 3.9342 | 3.9660 |
| (0.5, 0.167, 0) | 0.6867 | 0.8421 | 0.8815 | 3.9591 | 3.9667 | 3.9864 |
| (0.167, −0.333, 0.25) | 0.6898 | 0.8596 | 0.8775 | 3.9330 | 3.9486 | 3.9604 |
| (0.5, 0, 0) | 0.6915 | 0.8446 | 0.8791 | 3.9677 | 3.9694 | 3.9726 |
| (0.333, −0.333, 0) | 0.6876 | 0.8399 | 0.8790 | 3.9438 | 3.9498 | 4.0099 |
| (0.333, −0.167, 0) | 0.6988 | 0.8499 | 0.8787 | 3.9488 | 3.9534 | 3.9996 |
| (0.333, −0.333, 0.25) | 0.6859 | 0.8384 | 0.8766 | 3.9379 | 3.9429 | 4.0074 |
| (0.333, −0.167, 0.25) | 0.6966 | 0.8485 | 0.8755 | 3.9375 | 3.9376 | 3.9974 |

BoltzTraP2 returned 0.9287 eV for the valence band's top and 3.8852 eV for the conduction band's bottom. Their difference is a gap of 2.956 eV, against 2.424 eV in the run that relaxed the cell, which had rVV10 and other settings, and no Hubbard term. The gap is left as it is, with no hybrid's correction.

A series can swing between its points, so 36 further k-points beside the edges were calculated and kept out of the fit:

| k | V1 calculated | V1 fitted | C1 calculated | C1 fitted |
| --- | --- | --- | --- | --- |
| (−0.012, −0.007, 0.007) | 0.9286 | 0.9286 | 3.9142 | 3.9142 |
| (−0.009, 0.019, −0.039) | 0.9283 | 0.9283 | 3.9145 | 3.9145 |
| (0.032, −0.047, −0.024) | 0.9260 | 0.9260 | 3.9137 | 3.9138 |
| (0.059, 0.038, −0.102) | 0.9253 | 0.9253 | 3.9130 | 3.9131 |
| (−0.012, −0.007, 0.257) | 0.9280 | 0.9280 | 3.9031 | 3.9031 |
| (−0.009, 0.019, 0.211) | 0.9279 | 0.9279 | 3.9041 | 3.9041 |
| (0.032, −0.047, 0.226) | 0.9254 | 0.9255 | 3.9124 | 3.9125 |
| (0.059, 0.038, 0.148) | 0.9248 | 0.9248 | 3.9112 | 3.9113 |
| (−0.012, −0.007, −0.493) | 0.9274 | 0.9275 | 3.8919 | 3.8919 |
| (−0.009, 0.019, 0.461) | 0.9272 | 0.9273 | 3.8917 | 3.8917 |
| (0.032, −0.047, 0.476) | 0.9249 | 0.9249 | 3.8931 | 3.8933 |
| (0.059, 0.038, 0.398) | 0.9240 | 0.9241 | 3.8959 | 3.8964 |
| (−0.012, 0.159, 0.007) | 0.9132 | 0.9132 | 3.9120 | 3.9120 |
| (−0.009, 0.185, −0.039) | 0.9088 | 0.9087 | 3.9135 | 3.9133 |
| (0.032, 0.12, −0.024) | 0.9201 | 0.9201 | 3.9135 | 3.9135 |
| (0.059, 0.205, −0.102) | 0.9056 | 0.9056 | 3.9109 | 3.9106 |
| (−0.012, 0.159, −0.243) | 0.9129 | 0.9129 | 3.9168 | 3.9167 |
| (−0.009, 0.185, −0.289) | 0.9083 | 0.9083 | 3.9140 | 3.9142 |
| (0.032, 0.12, −0.274) | 0.9197 | 0.9198 | 3.9093 | 3.9097 |
| (0.059, 0.205, −0.352) | 0.9050 | 0.9051 | 3.9044 | 3.9042 |
| (−0.012, 0.326, 0.257) | 0.8847 | 0.8848 | 3.8880 | 3.8879 |
| (−0.009, 0.352, 0.211) | 0.8839 | 0.8840 | 3.8892 | 3.8893 |
| (0.032, 0.286, 0.226) | 0.8894 | 0.8894 | 3.8920 | 3.8923 |
| (0.059, 0.371, 0.148) | 0.8860 | 0.8860 | 3.8951 | 3.8955 |
| (−0.012, 0.326, −0.493) | 0.8835 | 0.8835 | 3.8930 | 3.8933 |
| (−0.009, 0.352, 0.461) | 0.8822 | 0.8823 | 3.8898 | 3.8897 |
| (0.032, 0.286, 0.476) | 0.8892 | 0.8892 | 3.8929 | 3.8926 |
| (0.059, 0.371, 0.398) | 0.8842 | 0.8841 | 3.8914 | 3.8914 |
| (−0.012, 0.493, 0.257) | 0.8796 | 0.8797 | 3.8907 | 3.8906 |
| (−0.009, −0.481, 0.211) | 0.8802 | 0.8802 | 3.8932 | 3.8932 |
| (0.032, 0.453, 0.226) | 0.8808 | 0.8808 | 3.8926 | 3.8929 |
| (0.059, −0.462, 0.148) | 0.8800 | 0.8801 | 3.9018 | 3.9022 |
| (−0.012, 0.493, −0.493) | 0.8782 | 0.8782 | 3.8902 | 3.8902 |
| (−0.009, −0.481, 0.461) | 0.8784 | 0.8784 | 3.8904 | 3.8904 |
| (0.032, 0.453, 0.476) | 0.8793 | 0.8793 | 3.8906 | 3.8905 |
| (0.059, −0.462, 0.398) | 0.8781 | 0.8782 | 3.8961 | 3.8972 |

Over all the bands, weighted by how near each level is to its edge, the root mean square miss is 0.7 meV. The series overshoots the calculated edges by 3 meV at most.

### Valleys and band edges

A valley is a minimum of a band's distance from the gap. Minima with a barrier of under 15 meV between them count as one valley, which is placed at a point of symmetry if it holds one, and its depth is that of its lowest point. These lie within 0.3 eV of their edge. Copies are those that symmetry makes, less any that are joined in that way, and more copies or bands hold more carriers at the same energy. Each band here holds one electron to a cell, since the two spins are counted apart.

| Carriers | k | Depth (eV) | Copies | Bands |
| --- | --- | --- | --- | --- |
| holes | (0, 0, 0) | 0.000 | 1 | 1 |
| holes | (0, 0, 0) | 0.029 | 1 | 1 |
| holes | (0, 0, 0) | 0.226 | 1 | 1 |
| electrons | (0, 0.5, 0.5) | 0.000 | 1 | 1 |
| electrons | (0, 0, 0.5) | 0.004 | 1 | 1 |
| electrons | (0, 0, 0.5) | 0.056 | 1 | 1 |
| electrons | (0, 0.5, 0.5) | 0.064 | 1 | 1 |
| electrons | (0.283, −0.146, 0.222) | 0.151 | 2 | 1 |
| electrons | (0, 0.5, 0.5) | 0.163 | 1 | 1 |
| electrons | (0, 0, 0.5) | 0.217 | 1 | 1 |
| electrons | (0.5, 0, 0) | 0.223 | 1 | 1 |
| electrons | (0.267, −0.062, −0.194) | 0.266 | 2 | 1 |
| electrons | (0.5, 0, 0) | 0.271 | 1 | 1 |

The highest valence band is 0.09 eV wide among the calculated points, and the lowest conduction band 0.08 eV.

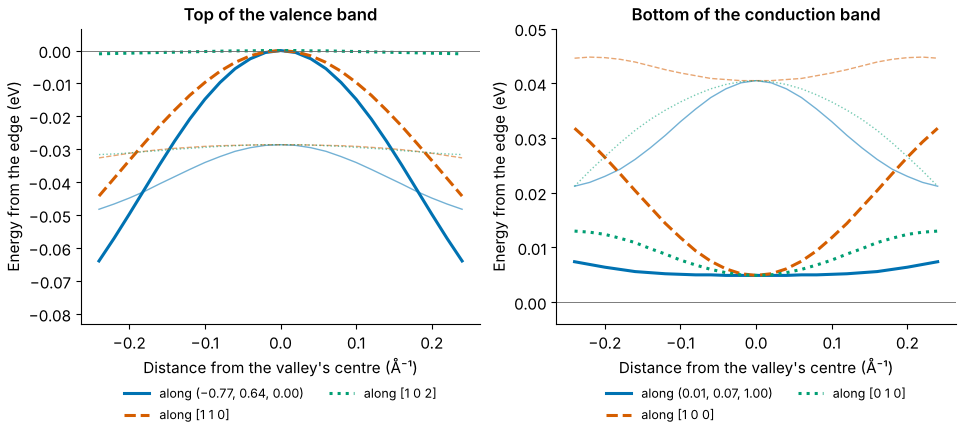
The interpolated bands of MnSnN6O18 (S6) near each edge, in r²SCAN+U, along the three principal axes of that side's conductivity. Thick lines are the band at the edge, and thin ones any of the next three that come into view. The two panels have their own scales.

The band at the holes' edge, in eV from that edge, through k = (0, 0, 0):

| Distance (Å⁻¹) | Along (−0.77, 0.64, 0.00) | Along [1 1 0] | Along [1 0 2] |
| --- | --- | --- | --- |
| −0.24 | −0.0639 | −0.0442 | −0.0010 |
| −0.22 | −0.0570 | −0.0388 | −0.0009 |
| −0.20 | −0.0497 | −0.0334 | −0.0008 |
| −0.18 | −0.0422 | −0.0281 | −0.0007 |
| −0.16 | −0.0347 | −0.0229 | −0.0006 |
| −0.14 | −0.0275 | −0.0181 | −0.0005 |
| −0.12 | −0.0208 | −0.0136 | −0.0004 |
| −0.10 | −0.0148 | −0.0097 | −0.0003 |
| −0.08 | −0.0097 | −0.0063 | −0.0002 |
| −0.06 | −0.0055 | −0.0036 | −0.0001 |
| −0.04 | −0.0025 | −0.0016 | −0.0001 |
| −0.02 | −0.0006 | −0.0004 | 0.0000 |
| 0.00 | 0.0000 | 0.0000 | 0.0000 |
| 0.02 | −0.0006 | −0.0004 | 0.0000 |
| 0.04 | −0.0025 | −0.0016 | −0.0001 |
| 0.06 | −0.0055 | −0.0036 | −0.0001 |
| 0.08 | −0.0097 | −0.0063 | −0.0002 |
| 0.10 | −0.0148 | −0.0097 | −0.0003 |
| 0.12 | −0.0208 | −0.0136 | −0.0004 |
| 0.14 | −0.0275 | −0.0181 | −0.0005 |
| 0.16 | −0.0347 | −0.0229 | −0.0006 |
| 0.18 | −0.0422 | −0.0281 | −0.0007 |
| 0.20 | −0.0497 | −0.0334 | −0.0008 |
| 0.22 | −0.0570 | −0.0388 | −0.0009 |
| 0.24 | −0.0639 | −0.0442 | −0.0010 |

Its rise is its mean move away from the gap at ±0.04 Å⁻¹, and a parabola has m/mₑ = 3.81 eV Å² × k² over that rise. These masses are the fitted series' at this one point, and the next section's average over all the warm carriers.

| Along | Rise (meV) | Mass (mₑ) |
| --- | --- | --- |
| (−0.77, 0.64, 0.00) | 2.50 | 2.4 |
| [1 1 0] | 1.60 | 3.8 |
| [1 0 2] | 0.10 | flat |

The band at the electrons' edge, in eV from that edge, through k = (0, 0.5, 0.5):

| Distance (Å⁻¹) | Along (0.01, 0.07, 1.00) | Along [1 0 0] | Along [0 1 0] |
| --- | --- | --- | --- |
| −0.24 | 0.0074 | 0.0318 | 0.0130 |
| −0.22 | 0.0069 | 0.0293 | 0.0128 |
| −0.20 | 0.0064 | 0.0265 | 0.0124 |
| −0.18 | 0.0060 | 0.0235 | 0.0117 |
| −0.16 | 0.0056 | 0.0204 | 0.0109 |
| −0.14 | 0.0054 | 0.0174 | 0.0098 |
| −0.12 | 0.0052 | 0.0144 | 0.0088 |
| −0.10 | 0.0051 | 0.0118 | 0.0077 |
| −0.08 | 0.0050 | 0.0094 | 0.0068 |
| −0.06 | 0.0050 | 0.0075 | 0.0060 |
| −0.04 | 0.0049 | 0.0061 | 0.0054 |
| −0.02 | 0.0049 | 0.0052 | 0.0050 |
| 0.00 | 0.0049 | 0.0049 | 0.0049 |
| 0.02 | 0.0049 | 0.0052 | 0.0050 |
| 0.04 | 0.0049 | 0.0061 | 0.0054 |
| 0.06 | 0.0050 | 0.0075 | 0.0060 |
| 0.08 | 0.0050 | 0.0094 | 0.0068 |
| 0.10 | 0.0051 | 0.0118 | 0.0077 |
| 0.12 | 0.0052 | 0.0144 | 0.0088 |
| 0.14 | 0.0054 | 0.0174 | 0.0098 |
| 0.16 | 0.0056 | 0.0204 | 0.0109 |
| 0.18 | 0.0060 | 0.0235 | 0.0117 |
| 0.20 | 0.0064 | 0.0265 | 0.0124 |
| 0.22 | 0.0069 | 0.0293 | 0.0128 |
| 0.24 | 0.0074 | 0.0318 | 0.0130 |

Its rises and masses are found in the same way. A rise that is smaller than the fit's miss gives only a rough mass.

| Along | Rise (meV) | Mass (mₑ) |
| --- | --- | --- |
| (0.01, 0.07, 1.00) | 0.00 | flat |
| [1 0 0] | 1.20 | 5.1 |
| [0 1 0] | 0.50 | 12 |

### Effective masses

The mass that counts for conduction averages over every valley and band that the carriers occupy. With one time τ between collisions, σ = ne²τ/m, so the calculated σ/τ and n give the tensor 1/m without any knowledge of τ.

For holes at 300 K, BoltzTraP2 returned these densities and conductivities, with σ/τ in 10¹⁶ S/(m s):

| Fermi level into the band (eV) | Holes per cm³ | xx | xy | xz | yy | yz | zz |
| --- | --- | --- | --- | --- | --- | --- | --- |
| −0.280 | 1.05×10¹⁶ | 0.0022 | −0.0006 | 0.0000 | 0.0020 | 0.0000 | 0.0000 |
| −0.260 | 2.27×10¹⁶ | 0.0049 | −0.0014 | 0.0000 | 0.0044 | 0.0000 | 0.0000 |
| −0.240 | 4.93×10¹⁶ | 0.0106 | −0.0030 | 0.0000 | 0.0094 | 0.0000 | 0.0001 |
| −0.220 | 1.07×10¹⁷ | 0.0229 | −0.0064 | −0.0001 | 0.0205 | 0.0000 | 0.0002 |
| −0.200 | 2.31×10¹⁷ | 0.0496 | −0.0139 | −0.0002 | 0.0443 | 0.0000 | 0.0004 |
| −0.180 | 5.02×10¹⁷ | 0.1074 | −0.0302 | −0.0004 | 0.0961 | 0.0000 | 0.0008 |
| −0.160 | 1.09×10¹⁸ | 0.2328 | −0.0655 | −0.0008 | 0.2081 | 0.0001 | 0.0018 |
| −0.140 | 2.35×10¹⁸ | 0.5038 | −0.1417 | −0.0017 | 0.4504 | 0.0002 | 0.0039 |
| −0.120 | 5.10×10¹⁸ | 1.0885 | −0.3063 | −0.0037 | 0.9729 | 0.0005 | 0.0084 |
| −0.100 | 1.10×10¹⁹ | 2.3434 | −0.6596 | −0.0080 | 2.0933 | 0.0010 | 0.0182 |
| −0.080 | 2.37×10¹⁹ | 5.0053 | −1.4096 | −0.0173 | 4.4654 | 0.0020 | 0.0390 |
| −0.060 | 5.06×10¹⁹ | 10.5179 | −2.9656 | −0.0366 | 9.3576 | 0.0041 | 0.0828 |

Between those rows, the 1.0×10¹⁷ holes per cm³ of a net doping of 10¹⁷ have this σ/τ, in the same unit:

```
    0.021425    -0.006027    -0.000073
   -0.006027     0.019160     0.000009
   -0.000073     0.000009     0.000166
```

Dividing by ne²/mₑ = 0.2818, also in that unit, gives 1/m in 1/mₑ:

```
    0.07603    -0.02139    -0.00026
   -0.02139     0.06799     0.00003
   -0.00026     0.00003     0.00059
```

Its principal masses are 11 along (0.77, −0.64, 0.00), 20 along [1 1 0] and over 30 along [1 0 2]. The conductivity mass of grains side by side is their harmonic mean, 20.7 mₑ. The Fermi level lies 0.222 eV from the edge, inside the gap, where one parabolic band of free electrons would hold 4.73×10¹⁵ per cm³. The density-of-states mass is therefore (1.00×10¹⁷/4.73×10¹⁵)^(2/3) = 7.64 mₑ.

With four different tenths of the k-points left out of the fit, though never the two at the edges, the conductivity mass is 20.81, 20.80, 20.83 and 20.78. Its largest change, 0.084 mₑ, is taken as the error from the sampling.

For electrons at 300 K, BoltzTraP2 returned these densities and conductivities, with σ/τ in 10¹⁶ S/(m s):

| Fermi level into the band (eV) | Electrons per cm³ | xx | xy | xz | yy | yz | zz |
| --- | --- | --- | --- | --- | --- | --- | --- |
| −0.296 | 1.14×10¹⁶ | 0.0013 | 0.0001 | 0.0000 | 0.0007 | 0.0001 | 0.0023 |
| −0.276 | 2.47×10¹⁶ | 0.0027 | 0.0002 | 0.0000 | 0.0014 | 0.0003 | 0.0051 |
| −0.256 | 5.34×10¹⁶ | 0.0059 | 0.0004 | 0.0000 | 0.0031 | 0.0006 | 0.0110 |
| −0.236 | 1.16×10¹⁷ | 0.0128 | 0.0009 | 0.0001 | 0.0067 | 0.0012 | 0.0238 |
| −0.216 | 2.51×10¹⁷ | 0.0278 | 0.0019 | 0.0002 | 0.0145 | 0.0027 | 0.0516 |
| −0.196 | 5.44×10¹⁷ | 0.0603 | 0.0041 | 0.0004 | 0.0313 | 0.0059 | 0.1119 |
| −0.176 | 1.18×10¹⁸ | 0.1307 | 0.0089 | 0.0008 | 0.0679 | 0.0127 | 0.2425 |
| −0.156 | 2.55×10¹⁸ | 0.2830 | 0.0193 | 0.0018 | 0.1470 | 0.0275 | 0.5253 |
| −0.136 | 5.53×10¹⁸ | 0.6123 | 0.0417 | 0.0040 | 0.3181 | 0.0594 | 1.1367 |
| −0.116 | 1.20×10¹⁹ | 1.3221 | 0.0899 | 0.0093 | 0.6869 | 0.1279 | 2.4554 |
| −0.096 | 2.58×10¹⁹ | 2.8417 | 0.1926 | 0.0236 | 1.4769 | 0.2739 | 5.2823 |
| −0.076 | 5.53×10¹⁹ | 6.0493 | 0.4065 | 0.0665 | 3.1462 | 0.5778 | 11.2663 |

Between those rows, the 1.0×10¹⁷ electrons per cm³ of a net doping of 10¹⁷ have this σ/τ, in the same unit:

```
    0.011085     0.000757     0.000066
    0.000757     0.005757     0.001076
    0.000066     0.001076     0.020570
```

Dividing by ne²/mₑ = 0.2818, also in that unit, gives 1/m in 1/mₑ:

```
    0.03934     0.00269     0.00023
    0.00269     0.02043     0.00382
    0.00023     0.00382     0.07300
```

Its principal masses are 14 along (0.01, 0.07, 1.00), 25 along [1 0 0] and over 30 along [0 1 0]. The conductivity mass of grains side by side is their harmonic mean, 22.6 mₑ. The Fermi level lies 0.240 eV from the edge, inside the gap, where one parabolic band of free electrons would hold 2.31×10¹⁵ per cm³. The density-of-states mass is therefore (1.00×10¹⁷/2.31×10¹⁵)^(2/3) = 12.3 mₑ.

With four different tenths of the k-points left out of the fit, though never the two at the edges, the conductivity mass is 22.68, 22.41, 22.60 and 22.81. Its largest change, 0.21 mₑ, is taken as the error from the sampling. BoltzTraP2's four fits and sums, for both carriers, took 30 s on 4 CPUs (Intel Xeon @ 2.80GHz).

Hotter carriers reach further from the edge, where a band is no longer a parabola and other valleys begin:

| Carriers | T (K) | Lightest | Middle | Heaviest | Conductivity mass | Density-of-states mass |
| --- | --- | --- | --- | --- | --- | --- |
| holes | 300 | 10.7 | 19.9 | over 30 | 20.7 | 7.64 |
| holes | 600 | 22.8 | over 30 | over 30 | over 30 | 6.61 |
| holes | 900 | over 30 | over 30 | over 30 | over 30 | 5.50 |
| electrons | 300 | 13.6 | 25.2 | over 30 | 22.6 | 12.3 |
| electrons | 600 | 21.1 | over 30 | over 30 | over 30 | 9.81 |
| electrons | 900 | 28.9 | over 30 | over 30 | over 30 | 8.54 |

### The undoped crystal

A band holds carriers as N = 2(m kT/2πħ²)^(3/2) levels at its edge would, with m the density-of-states mass above. Heat then excites nᵢ = √(N_c N_v) exp(−E_g/2kT) of each kind. The gap is 2.956 eV, as these bands have it, and is kept at its value for atoms at rest.

| T (K) | N_c (per cm³) | N_v (per cm³) | E_g/2kT | nᵢ (per cm³) | Fermi level above the valence top (eV) |
| --- | --- | --- | --- | --- | --- |
| 300 | 1.09×10²¹ | 5.30×10²⁰ | 57.18 | 1.11×10⁻⁴ | 1.469 |
| 600 | 2.18×10²¹ | 1.20×10²¹ | 28.59 | 6.21×10⁸ | 1.463 |
| 900 | 3.25×10²¹ | 1.68×10²¹ | 19.06 | 1.23×10¹³ | 1.453 |

### Limits

A mass's error bar is its largest change when a tenth of the k-points is left out of the fit. That covers the sampling alone, and not the functional or the model. Two of the electrons' bands meet within 0.1 eV of the edge. The series rounds such a crossing, which can move the mass by more than its error bar. Any open shell's filling is the one in which the run settled, and wasn't compared with others. No Boltzmann mobility is given. Moments that heat has disordered would scatter the carriers and change their bands, which this calculation leaves out. Whether the crystal can be doped is a question for its defects.

## Thermoelectric transport in MnSnN6O18 (S6)

The bands are VASP's, in r²SCAN, with a Hubbard U where the polymorph has one.

The values are those of state S6, which stands for the polymorph. The bands, and any rates of scattering, are those of the calculation of the carriers.

### From the bands alone

The Seebeck coefficient S is the mean entropy that a carrier takes with it, over its charge. It depends on how the time between collisions changes with energy, and not on its size, so with few carriers, all of one kind, the bands nearly settle it. Rigid bands are filled to each doping. Two simple models show how much it hangs on the scattering: one time for all carriers, and a rate in proportion to the density of states, as sound waves give. σ/τ is the conductivity for each second of that one time. A mean S is tr(σS)/tr σ, in which each direction counts by its conductivity, so off-diagonal terms can put it outside the three entries shown. The second model's rate can turn the sign of S, which is that model's doing and no prediction. Where heat excites about as many carriers as the doping gives, electrons and holes cancel in S, which then hangs on the gap and on the ratio of their times.

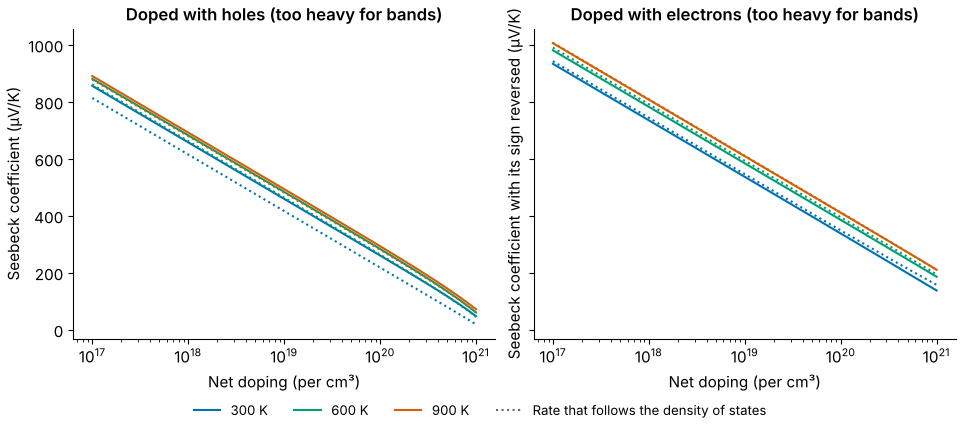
The Seebeck coefficient of MnSnN6O18 (S6) from its bands alone, for grains side by side. Solid lines give every carrier the same time between collisions, and dotted ones a rate of scattering in proportion to the density of states. Where the carriers are too heavy for bands, the values are only formal.

With holes, which are too heavy for band transport, so that these are formal values, BoltzTraP2's sums give the following, with S in μV/K:

| T (K) | Net doping per cm³ | Fermi level into the band (eV) | S xx | S yy | S zz | Mean S | Mean S in the second model | σ/τ (S/(m s)) |
| --- | --- | --- | --- | --- | --- | --- | --- | --- |
| 300 | 10¹⁷ | −0.222 | +861 | +849 | +885 | +856 | +813 | 1.36×10¹⁴ |
| 300 | 3×10¹⁷ | −0.193 | +767 | +755 | +791 | +762 | +719 | 4.07×10¹⁴ |
| 300 | 10¹⁸ | −0.162 | +663 | +651 | +687 | +658 | +615 | 1.36×10¹⁵ |
| 300 | 3×10¹⁸ | −0.134 | +568 | +556 | +592 | +563 | +520 | 4.07×10¹⁵ |
| 300 | 10¹⁹ | −0.103 | +465 | +452 | +488 | +459 | +417 | 1.35×10¹⁶ |
| 300 | 3×10¹⁹ | −0.074 | +370 | +357 | +393 | +365 | +322 | 3.99×10¹⁶ |
| 300 | 10²⁰ | −0.042 | +266 | +253 | +287 | +260 | +218 | 1.27×10¹⁷ |
| 300 | 3×10²⁰ | −0.010 | +170 | +156 | +185 | +164 | +124 | 3.37×10¹⁷ |
| 300 | 10²¹ | +0.031 | +55 | +38 | +55 | +47 | +18 | 7.42×10¹⁷ |
| 600 | 10¹⁷ | −0.486 | +884 | +877 | +899 | +881 | +861 | 6.32×10¹³ |
| 600 | 3×10¹⁷ | −0.429 | +790 | +782 | +805 | +786 | +766 | 1.89×10¹⁴ |
| 600 | 10¹⁸ | −0.367 | +686 | +678 | +701 | +682 | +662 | 6.31×10¹⁴ |
| 600 | 3×10¹⁸ | −0.310 | +591 | +584 | +606 | +588 | +568 | 1.89×10¹⁵ |
| 600 | 10¹⁹ | −0.248 | +487 | +480 | +502 | +484 | +464 | 6.29×10¹⁵ |
| 600 | 3×10¹⁹ | −0.190 | +392 | +385 | +407 | +389 | +369 | 1.87×10¹⁶ |
| 600 | 10²⁰ | −0.127 | +287 | +279 | +302 | +283 | +264 | 6.05×10¹⁶ |
| 600 | 3×10²⁰ | −0.066 | +188 | +180 | +203 | +184 | +165 | 1.67×10¹⁷ |
| 600 | 10²¹ | +0.012 | +64 | +57 | +86 | +60 | +45 | 3.98×10¹⁷ |
| 900 | 10¹⁷ | −0.755 | +892 | +889 | +923 | +891 | +878 | 4.02×10¹³ |
| 900 | 3×10¹⁷ | −0.669 | +798 | +794 | +828 | +796 | +783 | 1.21×10¹⁴ |
| 900 | 10¹⁸ | −0.576 | +694 | +691 | +724 | +692 | +680 | 4.02×10¹⁴ |
| 900 | 3×10¹⁸ | −0.491 | +599 | +596 | +629 | +598 | +585 | 1.21×10¹⁵ |
| 900 | 10¹⁹ | −0.397 | +495 | +492 | +526 | +494 | +481 | 4.01×10¹⁵ |
| 900 | 3×10¹⁹ | −0.312 | +400 | +397 | +431 | +399 | +386 | 1.19×10¹⁶ |
| 900 | 10²⁰ | −0.216 | +295 | +292 | +326 | +293 | +281 | 3.88×10¹⁶ |
| 900 | 3×10²⁰ | −0.126 | +195 | +193 | +230 | +194 | +182 | 1.08×10¹⁷ |
| 900 | 10²¹ | −0.012 | +72 | +72 | +123 | +72 | +61 | 2.67×10¹⁷ |

With four different tenths of the k-points left out of the fit, the mean S at 300 K and 10¹⁹ holes per cm³ is +459.2, +459.3, +459.3 and +459.3.

With electrons, which are too heavy for band transport, so that these are formal values, BoltzTraP2's sums give the following, with S in μV/K:

| T (K) | Net doping per cm³ | Fermi level into the band (eV) | S xx | S yy | S zz | Mean S | Mean S in the second model | σ/τ (S/(m s)) |
| --- | --- | --- | --- | --- | --- | --- | --- | --- |
| 300 | 10¹⁷ | −0.240 | −930 | −952 | −932 | −934 | −943 | 1.25×10¹⁴ |
| 300 | 3×10¹⁷ | −0.212 | −835 | −858 | −837 | −839 | −848 | 3.74×10¹⁴ |
| 300 | 10¹⁸ | −0.181 | −731 | −754 | −733 | −735 | −744 | 1.25×10¹⁵ |
| 300 | 3×10¹⁸ | −0.152 | −637 | −659 | −639 | −640 | −650 | 3.74×10¹⁵ |
| 300 | 10¹⁹ | −0.121 | −533 | −556 | −535 | −537 | −546 | 1.24×10¹⁶ |
| 300 | 3×10¹⁹ | −0.093 | −438 | −461 | −440 | −442 | −452 | 3.72×10¹⁶ |
| 300 | 10²⁰ | −0.061 | −334 | −358 | −335 | −338 | −349 | 1.22×10¹⁷ |
| 300 | 3×10²⁰ | −0.030 | −240 | −267 | −238 | −242 | −256 | 3.53×10¹⁷ |
| 300 | 10²¹ | +0.009 | −137 | −176 | −126 | −138 | −157 | 1.03×10¹⁸ |
| 600 | 10¹⁷ | −0.517 | −977 | −1018 | −967 | −981 | −990 | 8.59×10¹³ |
| 600 | 3×10¹⁷ | −0.460 | −883 | −924 | −872 | −886 | −896 | 2.58×10¹⁴ |
| 600 | 10¹⁸ | −0.397 | −779 | −820 | −769 | −783 | −792 | 8.59×10¹⁴ |
| 600 | 3×10¹⁸ | −0.341 | −684 | −725 | −674 | −688 | −697 | 2.58×10¹⁵ |
| 600 | 10¹⁹ | −0.278 | −581 | −621 | −570 | −584 | −593 | 8.58×10¹⁵ |
| 600 | 3×10¹⁹ | −0.221 | −486 | −527 | −475 | −489 | −499 | 2.57×10¹⁶ |
| 600 | 10²⁰ | −0.158 | −382 | −423 | −371 | −385 | −395 | 8.50×10¹⁶ |
| 600 | 3×10²⁰ | −0.099 | −287 | −329 | −276 | −290 | −300 | 2.50×10¹⁷ |
| 600 | 10²¹ | −0.028 | −182 | −225 | −169 | −186 | −194 | 7.76×10¹⁷ |
| 900 | 10¹⁷ | −0.806 | −1000 | −1041 | −992 | −1006 | −1008 | 6.61×10¹³ |
| 900 | 3×10¹⁷ | −0.721 | −906 | −947 | −897 | −911 | −913 | 1.98×10¹⁴ |
| 900 | 10¹⁸ | −0.627 | −802 | −843 | −794 | −808 | −809 | 6.61×10¹⁴ |
| 900 | 3×10¹⁸ | −0.542 | −707 | −748 | −699 | −713 | −714 | 1.98×10¹⁵ |
| 900 | 10¹⁹ | −0.449 | −603 | −644 | −595 | −609 | −611 | 6.60×10¹⁵ |
| 900 | 3×10¹⁹ | −0.363 | −509 | −550 | −500 | −515 | −516 | 1.98×10¹⁶ |
| 900 | 10²⁰ | −0.269 | −405 | −446 | −396 | −411 | −412 | 6.56×10¹⁶ |
| 900 | 3×10²⁰ | −0.181 | −309 | −351 | −301 | −316 | −316 | 1.94×10¹⁷ |
| 900 | 10²¹ | −0.079 | −204 | −245 | −196 | −210 | −210 | 6.09×10¹⁷ |

With four different tenths of the k-points left out of the fit, the mean S at 300 K and 10¹⁹ electrons per cm³ is −536.4, −536.3, −536.4 and −536.3.

### Limits

The error bar on a Seebeck coefficient from the bands alone is its largest change when a tenth of the k-points is left out of the fit. That covers the sampling alone, and not the functional or the model. Two of the electrons' bands meet within 0.1 eV of the edge. The series rounds such a crossing, which can move the mass by more than its error bar. U − J is 2.2 eV on Mn d, as fixed by matching HSE06's moment in this compound. The moments were started opposed, as in the lowest of the calculated orders that fit this cell, and the cell ended with 0.0 μB. That state is kept at every temperature. Any open shell's filling is the one in which the run settled, and wasn't compared with others. No power factor is given. Moments that heat has disordered would scatter the carriers and change their bands, which this calculation leaves out. The holes are so heavy that they may hop, and the Seebeck coefficient of a band then doesn't apply. The electrons are so heavy that they may hop, and the Seebeck coefficient of a band then doesn't apply. The bands are taken as rigid, and as they are at 0 K. Whether the crystal can be doped so far, or survives these temperatures, isn't decided here.
